# Simulated properties of MgHg2B12O21, polymorph F2

The nominal charges in MgHg2B12O21 are Mg +2, Hg +2, B +3 and O -2. A structure search gave the polymorphs and their orderings their names. “The learned potential” is the interatomic potential of that search. Our DFT code, like VASP, is a plane-wave DFT code. These logs supplement a report on the compound, whose other calculations supply the inputs that aren't derived here.

F2-1, one ordering of polymorph F2, as relaxed in r²SCAN+rVV10 with no U, in fractional coordinates:
R32; a 7.600, b 7.600, c 20.172, α 90.0, β 90.0, γ 120.0
Mg 3a 0.000 0.000 0.000
Hg 6c 0.667 0.333 0.672
B 18f 0.316 0.985 0.899
B 18f 0.664 0.997 0.746
O 18f 0.743 0.874 0.940
O 18f 0.465 0.925 0.925
O 18f 0.538 0.074 0.756
O 9e 0.256 0.922 0.833
Mg has 6 O at 2.07 Å; Hg has 6 O at 2.35–2.41 Å; B has 3 or 4 O at 1.36–1.51 Å.
By those neighbours, no two Mg share an anion; no two Hg share an anion; the B polyhedra share corners with one another and form sheets. All the bonds between cations and anions together form a three-dimensional network.

A calculation below may use another cell or other axes, or relax the structure again.

## Charges and bonding of MgHg2B12O21 in polymorph F2

Values are for ordering F2-1 (R32) alone. It stands for 100% of this polymorph's weight at 300 K, which includes any orderings that have no DFT of their own.

Bader's analysis divides space at the surfaces across which the electron density has no gradient, so that each nucleus has a basin. The basins were found in the density of all electrons, rebuilt from the projector-augmented waves, with the weights of Yu and Trinkle in critic2. The smooth valence density was then added up in them, since a grid can't resolve the cusps at the nuclei.

The cell has 36 atoms, and these vectors in Å, which fix the axes x, y and z and all fractional coordinates: a₁ = (-7.6003, 0.0000, 0.0000); a₂ = (3.8002, -6.5821, 0.0000); a₃ = (3.8002, 2.1940, 6.7239). The density is that of r²SCAN+rVV10 in VASP at 600 eV, on a 3×3×3 mesh of k-points, and is tabulated on a grid of 128×128×144 points.

```
       N       E                     dE             d eps       ncg     rms          rms(c)
DAV:   1    -0.395067548056E+03   -0.39507E+03   -0.67454E+00  2136   0.181E+01    0.234E+00
DAV:   2    -0.395015905788E+03    0.51642E-01   -0.26354E-01  2504   0.344E+00    0.147E+00
DAV:   3    -0.395013149835E+03    0.27560E-02   -0.94989E-02  2456   0.159E+00    0.533E-01
DAV:   4    -0.395012581674E+03    0.56816E-03   -0.11282E-02  2488   0.798E-01    0.290E-01
DAV:   5    -0.395012756768E+03   -0.17509E-03   -0.14901E-03  2272   0.198E-01    0.485E-02
DAV:   6    -0.395012768254E+03   -0.11487E-04   -0.14912E-04  2400   0.915E-02    0.378E-02
DAV:   7    -0.395012782784E+03   -0.14530E-04   -0.22529E-05  1392   0.292E-02    0.221E-02
DAV:   8    -0.395012787186E+03   -0.44013E-05   -0.72496E-06  1248   0.244E-02
   1 F= -.39501279E+03 E0= -.39501279E+03  d E =-.997820E-37
```

This is critic2's table, with the atoms in order of atomic number. Volumes are in bohr³, each of 0.14818 Å³. The last column has the valence electrons in each basin, and the columns cp, ncp and mult, which label the sites, aren't used. Nor are Pop and Lap, the sums of the whole density and its Laplacian, which the cusps spoil.

```
* Integrated atomic properties
# Integrable properties 1 to 4
# Id   cp   ncp   Name  Z   mult     Volume            Pop             Lap          electrons
  1    1    1      B    5   --   7.89224013E+00  2.54477786E+00  2.61302977E-01  5.51054699E-01
  2    2    2      B    5   --   1.02748588E+01  2.58995958E+00 -7.06762161E-01  5.92044113E-01
  3    3    1      B    5   --   7.85751153E+00  2.54470146E+00  2.49115987E-01  5.50278231E-01
  4    4    2      B    5   --   1.02632551E+01  2.58934700E+00 -6.21719475E-01  5.91437392E-01
  5    5    1      B    5   --   7.85603352E+00  2.54532480E+00  9.99299194E-02  5.50194520E-01
  6    6    2      B    5   --   1.02526472E+01  2.58350027E+00 -4.67450931E-01  5.90675388E-01
  7    7    1      B    5   --   7.86638068E+00  2.54566601E+00  2.78761262E-01  5.50531724E-01
  8    8    2      B    5   --   1.03127730E+01  2.58815948E+00 -4.17625937E-01  5.93188174E-01
  9    9    1      B    5   --   7.86055520E+00  2.54481709E+00  1.33294565E-01  5.50392696E-01
  10   10   2      B    5   --   1.03065942E+01  2.58791657E+00 -4.48513018E-01  5.92946788E-01
  11   11   1      B    5   --   7.88524057E+00  2.54456265E+00  4.85017576E-02  5.50842353E-01
  12   12   2      B    5   --   1.02583307E+01  2.58387183E+00 -5.12231827E-01  5.91042724E-01
  13   13   3      O    8   --   8.76096058E+01  9.63095837E+00 -5.12075050E-01  7.62710804E+00
  14   14   4      O    8   --   8.61550335E+01  9.55251028E+00 -2.36794154E-01  7.54880350E+00
  15   15   4      O    8   --   8.61015374E+01  9.54507710E+00  2.42484797E-01  7.54838837E+00
  16   16   5      O    8   --   9.26789693E+01  9.55653444E+00 -9.37451864E-03  7.56255869E+00
  17   17   3      O    8   --   8.75519323E+01  9.62714991E+00 -1.96985259E+00  7.62740303E+00
  18   18   6      O    8   --   1.03973858E+02  9.62942851E+00 -8.12217164E-02  7.62693065E+00
  19   19   3      O    8   --   8.75648397E+01  9.63023353E+00 -1.63762644E-01  7.62638668E+00
  20   20   4      O    8   --   8.61370179E+01  9.54564474E+00 -5.82822772E+00  7.54844727E+00
  21   21   5      O    8   --   9.27582535E+01  9.55285105E+00 -1.98340316E-01  7.56242650E+00
  22   22   5      O    8   --   9.27058175E+01  9.55672507E+00 -1.69826098E-01  7.56275120E+00
  23   23   4      O    8   --   8.60874339E+01  9.54515785E+00 -8.61769115E-01  7.54846447E+00
  24   24   5      O    8   --   9.28300664E+01  9.55330122E+00 -2.10146644E-01  7.56288062E+00
  25   25   6      O    8   --   1.03850706E+02  9.62882699E+00 -2.45710680E-01  7.62703093E+00
  26   26   5      O    8   --   9.27311911E+01  9.54926695E+00 -4.27780550E+00  7.56292596E+00
  27   27   5      O    8   --   9.27753811E+01  9.54953040E+00 -4.11649846E+00  7.56319144E+00
  28   28   3      O    8   --   8.74764193E+01  9.62651765E+00  1.27013992E+00  7.62676583E+00
  29   29   3      O    8   --   8.73951823E+01  9.62873143E+00 -1.17090846E+00  7.62501681E+00
  30   30   3      O    8   --   8.73640759E+01  9.62883115E+00 -3.52673052E-02  7.62510794E+00
  31   31   4      O    8   --   8.62065754E+01  9.55276417E+00 -2.59526556E-01  7.54906137E+00
  32   32   6      O    8   --   1.03975612E+02  9.62947561E+00  7.12968761E-02  7.62697696E+00
  33   33   4      O    8   --   8.61011705E+01  9.54530523E+00 -5.11659458E+00  7.54810856E+00
  34   34   7      Mg   12  --   3.16562429E+01  1.08586598E+01  4.72529759E+00  2.94490252E-01
  35   35   8      Hg   80  --   1.09666457E+02  7.59202403E+01  1.07570849E+01  1.87720742E+01
  36   36   8      Hg   80  --   1.09666220E+02  7.59202380E+01  1.05007949E+01  1.87720720E+01
------------------------------------------------------------------------------------------------
  Sum                            2.26990602E+03  3.94756564E+02 -3.38964412E-11  2.04000000E+02
```

critic2 took 8.5 s, reading the grids included, with 16 threads (AMD EPYC).

The basins hold 204.000 of the cell's 204 valence electrons, and fill 336.37 of its 336.37 Å³. An atom's charge is the valence count that the calculation gives it, less the electrons N in its basin. Its radius is that of a sphere of the basin's volume.

| Site | Atoms | Fractional position | Valence | N | Charge (e) | Volume (Å³) | Radius (Å) |
| --- | --- | --- | --- | --- | --- | --- | --- |
| Mg | 1 | 0.000 0.000 0.000 | 2 | 0.294 | +1.706 | 4.69 | 1.04 |
| Hg | 2 | 0.677 0.338 0.015 | 20 | 18.772 | +1.228 | 16.25 | 1.57 |
| B1 | 6 | 0.482 0.913 0.696 | 3 | 0.551 | +2.449 | 1.17 | 0.65 |
| B2 | 6 | 0.828 0.748 0.237 | 3 | 0.592 | +2.408 | 1.52 | 0.71 |
| O1 | 6 | 0.138 0.067 0.821 | 6 | 7.626 | -1.626 | 12.97 | 1.46 |
| O2 | 6 | 0.385 0.999 0.774 | 6 | 7.549 | -1.549 | 12.76 | 1.45 |
| O3 | 6 | 0.973 0.681 0.267 | 6 | 7.563 | -1.563 | 13.74 | 1.49 |
| O4 | 3 | 0.411 0.911 0.500 | 6 | 7.627 | -1.627 | 15.40 | 1.54 |

For an error bar the charges were found again in r²SCAN with lighter settings: 500 eV, a 2×2×2 mesh, a grid of 108×108×120 points and no rVV10.

```
* Integrated atomic properties
# Integrable properties 1 to 4
# Id   cp   ncp   Name  Z   mult     Volume            Pop             Lap          electrons
  1    1    1      B    5   --   7.96128308E+00  2.54612171E+00  5.06961512E-01  5.56425898E-01
  2    2    2      B    5   --   1.04593149E+01  2.59282287E+00  3.20142318E-01  6.01804776E-01
  3    3    1      B    5   --   7.92773059E+00  2.54860615E+00  2.46649851E-01  5.55748486E-01
  4    4    2      B    5   --   1.04686667E+01  2.59299660E+00  4.08471769E-01  6.01978021E-01
  5    5    1      B    5   --   7.93680416E+00  2.54787899E+00  6.47936174E-01  5.56048549E-01
  6    6    2      B    5   --   1.04500130E+01  2.59091706E+00  1.07246938E+00  6.01060472E-01
  7    7    1      B    5   --   7.93747490E+00  2.54791468E+00 -2.91758123E-01  5.56083658E-01
  8    8    2      B    5   --   1.05069593E+01  2.59554836E+00  9.80399021E-01  6.03229179E-01
  9    9    1      B    5   --   7.93079515E+00  2.54871001E+00  4.07668755E-02  5.55852582E-01
  10   10   2      B    5   --   1.05025297E+01  2.59560336E+00  4.80766878E-01  6.03284094E-01
  11   11   1      B    5   --   7.96197628E+00  2.54614349E+00  4.45925968E-01  5.56447521E-01
  12   12   2      B    5   --   1.04462022E+01  2.59084362E+00  2.73567388E-01  6.00985516E-01
  13   13   3      O    8   --   8.75002209E+01  9.62026797E+00  3.06455379E+00  7.62257240E+00
  14   14   4      O    8   --   8.62033162E+01  9.54561183E+00  8.43750083E-02  7.54545630E+00
  15   15   4      O    8   --   8.60248244E+01  9.64783520E+00  1.28211589E-01  7.54440422E+00
  16   16   5      O    8   --   9.26765071E+01  9.54735436E+00 -5.92144688E-01  7.55857411E+00
  17   17   3      O    8   --   8.74237912E+01  9.62353968E+00  2.49550009E+00  7.62284451E+00
  18   18   6      O    8   --   1.03765322E+02  9.62311074E+00 -3.94496548E-02  7.62115688E+00
  19   19   3      O    8   --   8.75005514E+01  9.62025520E+00  4.27419803E+00  7.62256045E+00
  20   20   4      O    8   --   8.60882958E+01  9.55406897E+00 -4.17985986E+00  7.54470404E+00
  21   21   5      O    8   --   9.27110733E+01  9.54337610E+00 -3.90945673E-01  7.55862573E+00
  22   22   5      O    8   --   9.25747093E+01  9.54704901E+00  2.45319990E-01  7.55826837E+00
  23   23   4      O    8   --   8.61490975E+01  9.64823724E+00  1.49441903E-01  7.54480779E+00
  24   24   5      O    8   --   9.26324725E+01  9.54309054E+00  1.12322674E-01  7.55833915E+00
  25   25   6      O    8   --   1.03512052E+02  9.62195159E+00  3.06937429E-01  7.62106918E+00
  26   26   5      O    8   --   9.26071804E+01  9.54856993E+00 -2.81428397E+00  7.55895655E+00
  27   27   5      O    8   --   9.26154476E+01  9.54853952E+00 -3.51784467E+00  7.55892668E+00
  28   28   3      O    8   --   8.74340782E+01  9.62375135E+00 -6.80813971E-01  7.62305836E+00
  29   29   3      O    8   --   8.72737772E+01  9.62750518E+00  2.78649372E+00  7.62081764E+00
  30   30   3      O    8   --   8.72863582E+01  9.62763812E+00 -8.76063556E-01  7.62095237E+00
  31   31   4      O    8   --   8.61293612E+01  9.54531857E+00 -2.01033860E-01  7.54516121E+00
  32   32   6      O    8   --   1.03631744E+02  9.62302270E+00 -4.73875179E-01  7.62107005E+00
  33   33   4      O    8   --   8.60866085E+01  9.55405460E+00 -3.54628198E+00  7.54468966E+00
  34   34   7      Mg   12  --   3.18481965E+01  1.14247084E+01 -1.49797840E+01  2.96072801E-01
  35   35   8      Hg   80  --   1.09717235E+02  7.39252699E+01  6.80481195E+00  1.87688353E+01
  36   36   8      Hg   80  --   1.09717138E+02  7.39252773E+01  6.80510480E+00  1.87688427E+01
  37    --   --    ??   --  --   1.75661387E-01  1.69325380E-04 -1.66255604E-02  1.67877493E-04
  38    --   --    ??   --  --   1.31250185E-01  1.17478844E-04 -8.05634069E-02  1.16387908E-04
------------------------------------------------------------------------------------------------
  Sum                            2.26990602E+03  3.91503798E+02 -2.61247829E-11  2.04000000E+02
```

critic2 took 4.4 s, reading the grids included, with 16 threads (Intel(R) Xeon(R) Processor @ 2.80GHz).

Then they were found with those settings in the hybrid HSE06.

```
       N       E                     dE             d eps       ncg     rms          rms(c)
DAV:   1    -0.320676001551E+03   -0.32068E+03   -0.24906E+00   964   0.830E+00    0.133E+00
DAV:   2    -0.320691128621E+03   -0.15127E-01   -0.14699E-01  1292   0.222E+00    0.138E+00
DAV:   3    -0.320681410691E+03    0.97179E-02   -0.22621E-02  1240   0.877E-01    0.969E-01
DAV:   4    -0.320678839222E+03    0.25715E-02   -0.96886E-03  1232   0.532E-01    0.717E-01
DAV:   5    -0.320678036413E+03    0.80281E-03   -0.17065E-03   688   0.249E-01    0.532E-01
DAV:   6    -0.320677651863E+03    0.38455E-03   -0.11497E-03   608   0.178E-01    0.414E-01
DAV:   7    -0.320677484452E+03    0.16741E-03   -0.52120E-04   496   0.166E-01    0.314E-01
DAV:   8    -0.320677421399E+03    0.63052E-04   -0.44885E-04   484   0.133E-01    0.243E-01
DAV:   9    -0.320677408428E+03    0.12971E-04   -0.29015E-04   472   0.121E-01    0.188E-01
DAV:  10    -0.320677412790E+03   -0.43619E-05   -0.21454E-04   472   0.920E-02    0.148E-01
DAV:  11    -0.320677420862E+03   -0.80724E-05   -0.12628E-04   460   0.789E-02    0.116E-01
DAV:  12    -0.320677427619E+03   -0.67567E-05   -0.83328E-05   460   0.585E-02    0.921E-02
DAV:  13    -0.320677432373E+03   -0.47535E-05   -0.49126E-05   460   0.482E-02    0.726E-02
DAV:  14    -0.320677435258E+03   -0.28857E-05   -0.30619E-05   460   0.363E-02
   1 F= -.32067744E+03 E0= -.32067744E+03  d E =-.736023E-47
```

```
* Integrated atomic properties
# Integrable properties 1 to 4
# Id   cp   ncp   Name  Z   mult     Volume            Pop             Lap          electrons
  1    1    1      B    5   --   8.20330066E+00  2.56594624E+00  5.08660761E-01  5.76107851E-01
  2    2    2      B    5   --   1.06809450E+01  2.60731831E+00  3.08797803E-01  6.16162032E-01
  3    3    1      B    5   --   8.17128677E+00  2.56852993E+00  2.49175006E-01  5.75529870E-01
  4    4    2      B    5   --   1.06846325E+01  2.60745983E+00  4.30953664E-01  6.16303557E-01
  5    5    1      B    5   --   8.17944553E+00  2.56771786E+00  6.38240077E-01  5.75745479E-01
  6    6    2      B    5   --   1.06753493E+01  2.60552926E+00  1.07966178E+00  6.15535156E-01
  7    7    1      B    5   --   8.17864276E+00  2.56769216E+00 -2.52539473E-01  5.75720145E-01
  8    8    2      B    5   --   1.07315009E+01  2.61024613E+00  9.93420572E-01  6.17788553E-01
  9    9    1      B    5   --   8.17134800E+00  2.56847516E+00  4.83477220E-02  5.75476313E-01
  10   10   2      B    5   --   1.07229650E+01  2.61012073E+00  4.98289342E-01  6.17662863E-01
  11   11   1      B    5   --   8.20463768E+00  2.56599409E+00  4.35203973E-01  5.76155207E-01
  12   12   2      B    5   --   1.06682135E+01  2.60535372E+00  2.86571159E-01  6.15357896E-01
  13   13   3      O    8   --   8.73861077E+01  9.61156398E+00  3.22479972E+00  7.61389181E+00
  14   14   4      O    8   --   8.62103302E+01  9.54269822E+00  1.57601314E-01  7.54254521E+00
  15   15   4      O    8   --   8.60077779E+01  9.64490219E+00  1.33059378E-01  7.54152128E+00
  16   16   5      O    8   --   9.26881895E+01  9.54336159E+00 -6.20302614E-01  7.55468447E+00
  17   17   3      O    8   --   8.72649119E+01  9.61425085E+00  2.38494710E+00  7.61358453E+00
  18   18   6      O    8   --   1.03799770E+02  9.61626451E+00 -7.81864828E-02  7.61456868E+00
  19   19   3      O    8   --   8.73589596E+01  9.61132693E+00  4.46651878E+00  7.61365535E+00
  20   20   4      O    8   --   8.61112005E+01  9.55132601E+00 -4.43810674E+00  7.54196554E+00
  21   21   5      O    8   --   9.27626484E+01  9.53941946E+00 -4.73203060E-01  7.55477023E+00
  22   22   5      O    8   --   9.26195552E+01  9.54301218E+00  3.29944216E-01  7.55433403E+00
  23   23   4      O    8   --   8.61547712E+01  9.64535572E+00 -1.32609531E-01  7.54197900E+00
  24   24   5      O    8   --   9.26710316E+01  9.53899101E+00  1.49392091E-01  7.55434057E+00
  25   25   6      O    8   --   1.03566836E+02  9.61511341E+00  2.95821624E-01  7.61448572E+00
  26   26   5      O    8   --   9.25957654E+01  9.54463583E+00 -3.45148805E+00  7.55512273E+00
  27   27   5      O    8   --   9.26102019E+01  9.54463199E+00 -4.19840630E+00  7.55511972E+00
  28   28   3      O    8   --   8.72748161E+01  9.61464074E+00 -6.96373514E-01  7.61397357E+00
  29   29   3      O    8   --   8.71304192E+01  9.61827305E+00  2.75510245E+00  7.61161695E+00
  30   30   3      O    8   --   8.71643561E+01  9.61881162E+00 -8.88829544E-01  7.61215359E+00
  31   31   4      O    8   --   8.61146047E+01  9.54242706E+00 -2.39988329E-01  7.54227108E+00
  32   32   6      O    8   --   1.03707881E+02  9.61621668E+00 -4.31694835E-01  7.61452074E+00
  33   33   4      O    8   --   8.60940330E+01  9.55121013E+00 -3.73214335E+00  7.54184892E+00
  34   34   7      Mg   12  --   3.19806993E+01  1.14303667E+01 -1.49698498E+01  3.00912164E-01
  35   35   8      Hg   80  --   1.08544614E+02  7.38772631E+01  7.67102874E+00  1.87211801E+01
  36   36   8      Hg   80  --   1.08544655E+02  7.38772668E+01  7.64080399E+00  1.87211832E+01
  37    --   --    ??   --  --   1.66488619E-01  1.42350433E-04 -2.32013770E-02  1.43835758E-04
  38    --   --    ??   --  --   1.03127036E-01  8.05825423E-05 -5.94182373E-02  8.15094742E-05
------------------------------------------------------------------------------------------------
  Sum                            2.26990602E+03  3.91503936E+02  5.68612518E-12  2.04000000E+02
```

The error bar is the root of the sum of the squares of the two changes in each element's mean. It covers the settings and the choice between these two functionals, and not the choice of how to divide space.

| Element | First run (e) | Lighter settings (e) | HSE06 (e) | ± |
| --- | --- | --- | --- | --- |
| Mg | +1.706 | +1.704 | +1.699 | 0.005 |
| Hg | +1.228 | +1.231 | +1.279 | 0.048 |
| B | +2.429 | +2.421 | +2.404 | 0.019 |
| O | -1.586 | -1.582 | -1.576 | 0.007 |

Hirshfeld's rule divides space otherwise. It shares the density at each point among the atoms in proportion to their free, neutral densities, and usually gives smaller charges. Here it was applied to the smooth valence density of the first run.

```
* Integrated atomic properties
# Integrable properties 1 to 4
# Id   cp   ncp   Name  Z   mult     Volume            Pop             Lap          electrons
  1    1    1      B    5   --   6.48397165E+01  4.74756744E+00  4.76209054E+00  2.77068279E+00
  2    2    2      B    5   --   6.80833176E+01  4.72503300E+00  4.20817068E+00  2.74566919E+00
  3    3    1      B    5   --   6.48397264E+01  4.74827745E+00  4.76068028E+00  2.77068295E+00
  4    4    2      B    5   --   6.80831807E+01  4.72502501E+00  4.20655857E+00  2.74566151E+00
  5    5    1      B    5   --   6.48398146E+01  4.74898661E+00  4.76024407E+00  2.77068831E+00
  6    6    2      B    5   --   6.80830816E+01  4.71993871E+00  4.21442664E+00  2.74565333E+00
  7    7    1      B    5   --   6.48397223E+01  4.74898192E+00  4.76224978E+00  2.77068375E+00
  8    8    2      B    5   --   6.80830828E+01  4.72206600E+00  4.21257679E+00  2.74565334E+00
  9    9    1      B    5   --   6.48398058E+01  4.74828399E+00  4.76261046E+00  2.77068927E+00
  10   10   2      B    5   --   6.80831745E+01  4.72207441E+00  4.21002802E+00  2.74566134E+00
  11   11   1      B    5   --   6.48398143E+01  4.74757313E+00  4.76235452E+00  2.77068831E+00
  12   12   2      B    5   --   6.80832244E+01  4.71994727E+00  4.21389969E+00  2.74566153E+00
  13   13   3      O    8   --   5.03776009E+01  8.22991018E+00 -3.03180557E+00  6.21126211E+00
  14   14   4      O    8   --   5.13789065E+01  8.22811074E+00 -2.83785001E+00  6.21337267E+00
  15   15   4      O    8   --   5.13790184E+01  8.22109153E+00 -2.84060617E+00  6.21337329E+00
  16   16   5      O    8   --   5.42102947E+01  8.20697259E+00 -2.84596183E+00  6.20096863E+00
  17   17   3      O    8   --   5.03775703E+01  8.22578766E+00 -3.03742157E+00  6.21126112E+00
  18   18   6      O    8   --   5.83355121E+01  8.26641599E+00 -2.88759977E+00  6.25145714E+00
  19   19   3      O    8   --   5.03776071E+01  8.22990811E+00 -3.03684704E+00  6.21126022E+00
  20   20   4      O    8   --   5.13789066E+01  8.22159708E+00 -2.83953140E+00  6.21337412E+00
  21   21   5      O    8   --   5.42102872E+01  8.20343207E+00 -2.84937371E+00  6.20096815E+00
  22   22   5      O    8   --   5.42102416E+01  8.20697059E+00 -2.84655382E+00  6.20096666E+00
  23   23   4      O    8   --   5.13789026E+01  8.22109236E+00 -2.83963855E+00  6.21337385E+00
  24   24   5      O    8   --   5.42102267E+01  8.20343004E+00 -2.84903113E+00  6.20096613E+00
  25   25   6      O    8   --   5.83355177E+01  8.26571807E+00 -2.88921069E+00  6.25145757E+00
  26   26   5      O    8   --   5.42102844E+01  8.19933321E+00 -2.85177844E+00  6.20096809E+00
  27   27   5      O    8   --   5.42102791E+01  8.19933317E+00 -2.85109570E+00  6.20096805E+00
  28   28   3      O    8   --   5.03776046E+01  8.22578878E+00 -3.03660630E+00  6.21126223E+00
  29   29   3      O    8   --   5.03775616E+01  8.22976037E+00 -3.03800582E+00  6.21126094E+00
  30   30   3      O    8   --   5.03776001E+01  8.22976153E+00 -3.03212554E+00  6.21126209E+00
  31   31   4      O    8   --   5.13790215E+01  8.22811160E+00 -2.83786382E+00  6.21337359E+00
  32   32   6      O    8   --   5.83355207E+01  8.26641645E+00 -2.89266957E+00  6.25145759E+00
  33   33   4      O    8   --   5.13789042E+01  8.22159538E+00 -2.84063472E+00  6.21337262E+00
  34   34   7      Mg   12  --   9.62823839E+01  1.22340964E+01  4.03793945E+00  1.71799566E+00
  35   35   8      Hg   80  --   1.32639303E+02  7.64840877E+01  1.56918785E+00  1.93379709E+01
  36   36   8      Hg   80  --   1.32639301E+02  7.64840877E+01  1.56919385E+00  1.93379709E+01
------------------------------------------------------------------------------------------------
  Sum                            2.26990602E+03  3.94756564E+02 -9.42708134E-11  2.04000000E+02
```

critic2 took 27.2 s, reading the grids included, with 16 threads (AMD EPYC).

| Element | Valence | Mean N | Hirshfeld charge (e) | Bader charge (e) |
| --- | --- | --- | --- | --- |
| Mg | 2 | 1.718 | +0.282 | +1.706 |
| Hg | 20 | 19.338 | +0.662 | +1.228 |
| B | 3 | 2.758 | +0.242 | +2.429 |
| O | 6 | 6.215 | -0.215 | -1.586 |

The nominal charges are oxidation states that were assumed with the composition, and not calculated, so they need not be this structure's. Against them the mean Bader charges are Mg +1.71 for +2 (85%), Hg +1.23 for +2 (61%), B +2.43 for +3 (81%) and O -1.59 for -2 (79%).

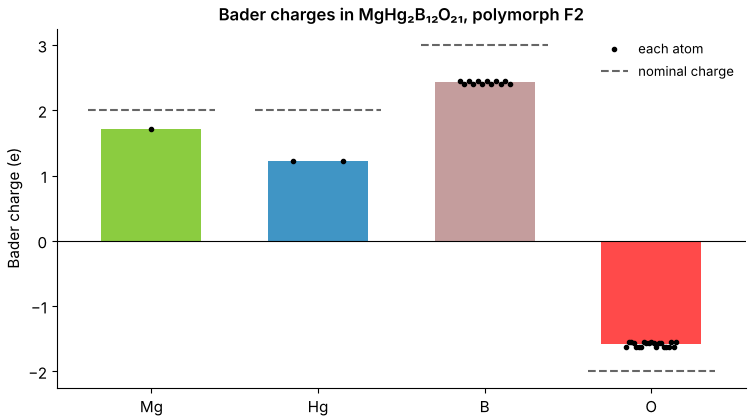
The Bader charge of each atom (dots) and each element's mean (bars), with the assumed nominal charges (dashed).

Neighbours are pairs with no third atom in the sphere that they span, and within 1.2 times either atom's nearest distance, with each distance scaled by the two covalent radii. A contact with under a fifth of the density of the densest one between the same elements is left out, as is one whose line dips twice. Along each pair's straight line the density of all electrons was interpolated, and its least value found. That lies close to the bond critical point of an unbent bond. It is low where closed shells touch, and higher where electrons are shared. Its place divides the distance into two radii.

| Pair | Distance (Å) | In the cell | Least density (e/Å³) | First radius (Å) | Second radius (Å) |
| --- | --- | --- | --- | --- | --- |
| B2–O3 | 1.361 | 6 | 1.434 | 0.45 | 0.91 |
| B2–O2 | 1.369 | 6 | 1.407 | 0.45 | 0.92 |
| B2–O1 | 1.389 | 6 | 1.378 | 0.46 | 0.93 |
| B1–O4 | 1.397 | 6 | 1.308 | 0.46 | 0.94 |
| B1–O3 | 1.472 | 6 | 1.063 | 0.47 | 1.00 |
| B1–O2 | 1.510 | 6 | 0.962 | 0.48 | 1.03 |
| B1–O1 | 1.515 | 6 | 0.970 | 0.48 | 1.03 |
| Hg–O2 | 2.352 | 6 | 0.392 | 1.25 | 1.11 |
| Hg–O3 | 2.405 | 6 | 0.349 | 1.27 | 1.13 |
| Mg–O1 | 2.073 | 6 | 0.265 | 0.89 | 1.18 |

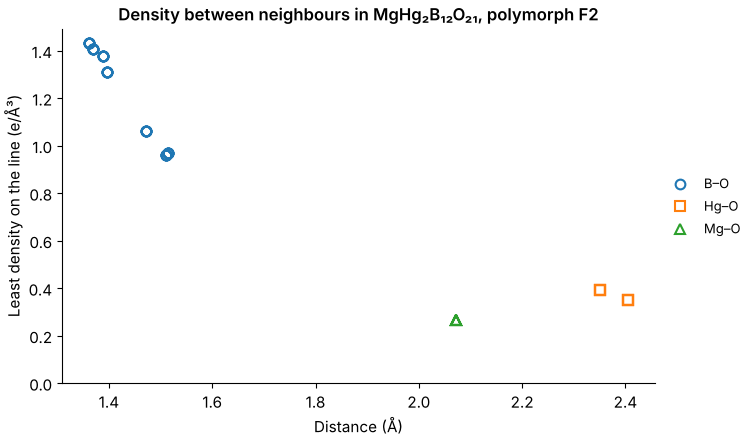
The least electron density on the straight line between each pair of neighbours, against their distance.

This is the density in e/Å³ along the densest contact of each pair of elements, against the share of the way from the first atom to the second.

| Share | B–O, 1.36 Å | Hg–O, 2.35 Å | Mg–O, 2.07 Å |
| --- | --- | --- | --- |
| 0.15 | 12.2 | 39.1 | 16.4 |
| 0.20 | 4.32 | 15.8 | 6.63 |
| 0.25 | 2.06 | 8.04 | 2.57 |
| 0.30 | 1.49 | 3.92 | 1.03 |
| 0.35 | 1.45 | 1.93 | 0.466 |
| 0.40 | 1.59 | 1.01 | 0.288 |
| 0.45 | 1.83 | 0.588 | 0.271 |
| 0.50 | 2.16 | 0.418 | 0.343 |
| 0.55 | 2.58 | 0.399 | 0.489 |
| 0.60 | 3.13 | 0.497 | 0.74 |
| 0.65 | 3.85 | 0.741 | 1.16 |
| 0.70 | 4.75 | 1.22 | 1.85 |
| 0.75 | 5.79 | 2.08 | 2.94 |
| 0.80 | 7.15 | 3.53 | 4.56 |
| 0.85 | 11.7 | 5.66 | 6.65 |

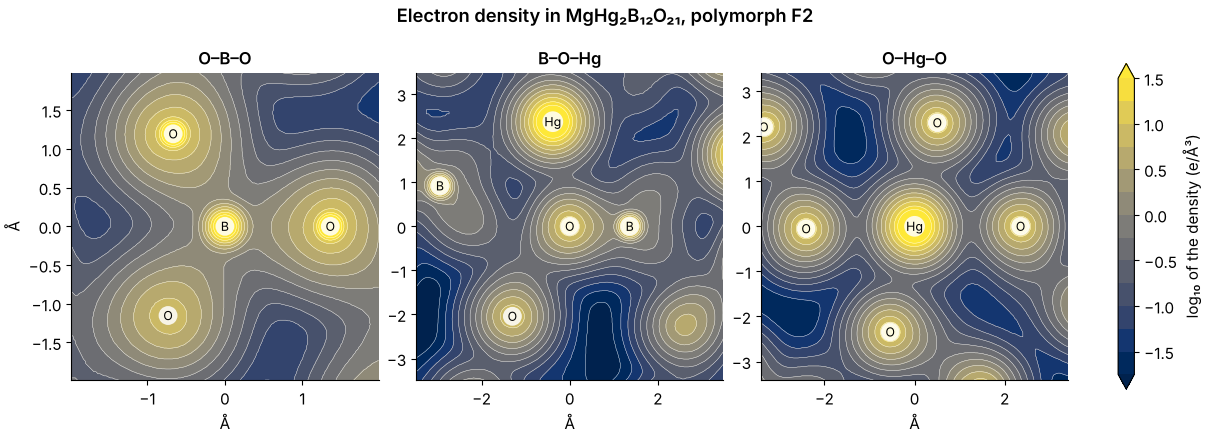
The density of all electrons in planes through O–B–O, B–O–Hg and O–Hg–O, with contours a quarter of a decade apart. Atoms within 0.35 Å of a plane are labelled.

The electron localisation function, ELF, is near 1 where electrons pair, 0.5 in a uniform gas, and near 0 between closed shells. It was found from the smooth valence orbitals on a grid of 48×48×48 points, so it is only qualitative near a nucleus, and means nothing inside the cores. These are its values along the same lines.

| Share | B–O | Hg–O | Mg–O |
| --- | --- | --- | --- |
| 0.25 | 0.44 | 0.59 | 0.06 |
| 0.30 | 0.67 | 0.54 | 0.17 |
| 0.35 | 0.80 | 0.45 | 0.38 |
| 0.40 | 0.85 | 0.32 | 0.57 |
| 0.45 | 0.88 | 0.19 | 0.71 |
| 0.50 | 0.89 | 0.12 | 0.79 |
| 0.55 | 0.88 | 0.17 | 0.83 |
| 0.60 | 0.86 | 0.38 | 0.87 |
| 0.65 | 0.83 | 0.68 | 0.89 |
| 0.70 | 0.77 | 0.83 | 0.89 |
| 0.75 | 0.66 | 0.87 | 0.88 |

| Pair | Mean ELF where the density is least |
| --- | --- |
| B–O | 0.71 |
| Hg–O | 0.13 |
| Mg–O | 0.66 |

Only the outer shell of Mg and B counts in this ELF, which raises it beside those elements even where a bond is ionic. A high value there doesn't show covalent bonding.

Its maxima above 0.6 that lie over 0.45 Å from every nucleus mark bonding pairs, lone pairs, or the closed outer shell of an anion or a cation. One this close to a heavy atom can lie inside its core. In a void with almost no density the function is unreliable. Those over 0.5 Å beyond the nearest atom's covalent radius aren't listed. This is the highest beside each site.

| Nearest site | ELF | Fractional position | Distance (Å) | Next nearest | Its distance (Å) |
| --- | --- | --- | --- | --- | --- |
| O3 | 0.89 | 0.917 0.188 0.271 | 0.71 | B1 | 0.78 |
| O1 | 0.89 | 0.938 0.979 0.146 | 0.68 | Mg | 1.44 |
| B2 | 0.89 | 0.375 0.000 0.208 | 0.67 | O1 | 0.72 |
| O2 | 0.89 | 0.583 0.542 0.271 | 0.67 | B1 | 0.85 |
| O4 | 0.89 | 0.938 0.104 0.417 | 0.66 | B1 | 0.77 |

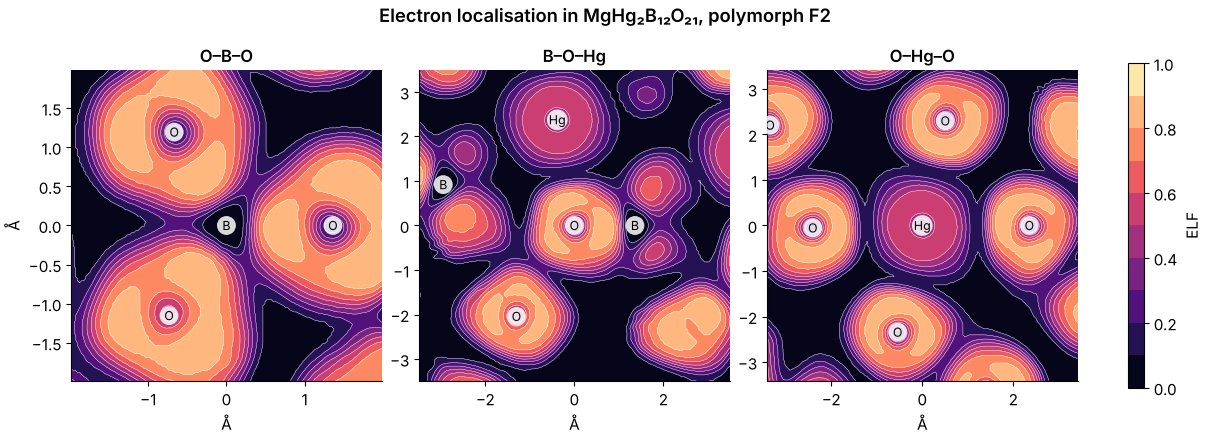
The electron localisation function of the valence electrons in planes through O–B–O, B–O–Hg and O–Hg–O. Atoms within 0.35 Å of a plane are labelled, and values inside their cores mean nothing. Any specks or ragged edges where the density is low are numerical noise.

VASP averages an electron's electrostatic energy in the smooth density over a small sphere round each nucleus. Between atoms of one element, a lower energy tends to bind the core electrons more tightly. It isn't a core level, which also feels exchange and correlation, and the true shape of the atom's own shells inside its sphere. So calculated core levels can split by more or less. These are VASP's values in eV, with the atoms in order of atomic number.

```
 average (electrostatic) potential at core
       1 -30.1802       2 -30.4847       3 -30.1801       4 -30.4847       5 -30.1801
       6 -30.4846       7 -30.1801       8 -30.4846       9 -30.1801      10 -30.4846
      11 -30.1802      12 -30.4846      13-120.4442      14-120.6047      15-120.6047
      16-120.7162      17-120.4442      18-119.4605      19-120.4442      20-120.6047
      21-120.7162      22-120.7162      23-120.6047      24-120.7162      25-119.4605
      26-120.7162      27-120.7162      28-120.4442      29-120.4442      30-120.4442
      31-120.6047      32-119.4605      33-120.6047      34 -38.8996      35 -96.1051
      36 -96.1051
```

| Site | Energy at the core (eV) | Below the element's mean (eV) | Madelung potential of the Bader charges (V) | Of the nominal charges (V) |
| --- | --- | --- | --- | --- |
| Mg | -38.900 | 0.00 | -20.38 | -24.56 |
| Hg | -96.105 | 0.00 | -12.96 | -19.19 |
| B1 | -30.180 | -0.15 | -35.61 | -44.33 |
| B2 | -30.485 | +0.15 | -33.71 | -42.30 |
| O1 | -120.444 | +0.02 | +25.64 | +31.34 |
| O2 | -120.605 | +0.18 | +24.41 | +31.31 |
| O3 | -120.716 | +0.29 | +25.01 | +31.57 |
| O4 | -119.460 | -0.97 | +25.86 | +31.08 |

The Madelung potentials are Ewald sums over point charges at the other nuclei. A higher one binds electrons more tightly, but it leaves out the atom's own charge and the shapes of its neighbours, so it need not follow small shifts. Their energy, E = ½ Σ qV, is -26.59 eV per atom with the Bader charges and -41.70 with the nominal ones.

## Thermal expansion and heat capacity of polymorph F2

The phonons here are calculated in the learned interatomic potential that was used for the structure search.

A harmonic crystal doesn't expand. A real one does because its frequencies change with strain, so that straining it can lower the phonons' free energy at the cost of some elastic energy. Two routes are taken. The first expands to first order about the static structure, which gives every direction. The second finds the least of the free energy over several volumes, which also gives the bulk modulus against temperature, but it keeps the static shape of the cell at each volume. Neither includes the change of frequency that the phonons' own amplitudes bring.

Polymorph F2's values are those of ordering F2-1 (R32, 36 atoms) alone. It stands for 100% of the weight at 300 K, which is its own and that of any other orderings that weren't calculated and are assigned to it. It is periodic, so disorder among the sites isn't included.

### Polymorph F2

The ordering (R32, 36 atoms) was taken from DFT and relaxed again in the learned potential, since phonons need a structure at rest in the forces that are used. Its volume went from 9.344 to 9.286 Å³ per atom, a change of −0.6%, and the furthest that an atom moved within the cell was 0.029 Å. The conventional cell is then a = 7.591, b = 7.591 and c = 20.096 Å, with α = 90.0°, β = 90.0° and γ = 120.0°.

The force constants come from moving each of the 36 atoms of the primitive cell by ±0.02 Å along three axes, in a supercell of 3528 atoms. On a mesh of 8×8×8 wave vectors, which avoids Γ, the frequencies reach 44.78 THz and average 19.40 THz. The lowest is 0.46 THz, so none is imaginary.

The mesh's modes are spread as follows, per atom of the crystal. Each mode is divided among the elements by their shares of its kinetic energy.

| Frequency (THz) | All | B | O | Mg | Hg |
| --- | --- | --- | --- | --- | --- |
| 0.00 to 1.49 | 0.0090 | 0.0010 | 0.0028 | 0.0002 | 0.0051 |
| 1.49 to 2.99 | 0.1680 | 0.0061 | 0.0347 | 0.0005 | 0.1267 |
| 2.99 to 4.48 | 0.1400 | 0.0148 | 0.1058 | 0.0015 | 0.0179 |
| 4.48 to 5.97 | 0.1454 | 0.0212 | 0.1096 | 0.0030 | 0.0116 |
| 5.97 to 7.46 | 0.1204 | 0.0208 | 0.0946 | 0.0026 | 0.0025 |
| 7.46 to 8.96 | 0.1233 | 0.0170 | 0.0885 | 0.0169 | 0.0009 |
| 8.96 to 10.45 | 0.1582 | 0.0153 | 0.1029 | 0.0394 | 0.0005 |
| 10.45 to 11.94 | 0.1326 | 0.0164 | 0.1095 | 0.0063 | 0.0004 |
| 11.94 to 13.44 | 0.0975 | 0.0171 | 0.0762 | 0.0041 | 0.0002 |
| 13.44 to 14.93 | 0.1666 | 0.0256 | 0.1367 | 0.0040 | 0.0002 |
| 14.93 to 16.42 | 0.1557 | 0.0301 | 0.1226 | 0.0028 | 0.0002 |
| 16.42 to 17.91 | 0.0492 | 0.0167 | 0.0322 | 0.0003 | 0.0000 |
| 17.91 to 19.41 | 0.1470 | 0.0595 | 0.0868 | 0.0007 | 0.0001 |
| 19.41 to 20.90 | 0.1114 | 0.0489 | 0.0623 | 0.0002 | 0.0000 |
| 20.90 to 22.39 | 0.1707 | 0.0713 | 0.0990 | 0.0003 | 0.0000 |
| 22.39 to 23.89 | 0.0940 | 0.0444 | 0.0494 | 0.0001 | 0.0000 |
| 23.89 to 25.38 | 0.1120 | 0.0598 | 0.0521 | 0.0001 | 0.0000 |
| 25.38 to 26.87 | 0.1084 | 0.0606 | 0.0476 | 0.0001 | 0.0000 |
| 26.87 to 28.37 | 0.1191 | 0.0650 | 0.0540 | 0.0001 | 0.0000 |
| 28.37 to 29.86 | 0.0049 | 0.0027 | 0.0021 | 0.0000 | 0.0000 |
| 29.86 to 31.35 | 0.0272 | 0.0107 | 0.0166 | 0.0000 | 0.0000 |
| 31.35 to 32.84 | 0.1318 | 0.0402 | 0.0915 | 0.0001 | 0.0000 |
| 32.84 to 34.34 | 0.0076 | 0.0024 | 0.0052 | 0.0000 | 0.0000 |
| 34.34 to 35.83 | 0.0855 | 0.0652 | 0.0203 | 0.0000 | 0.0000 |
| 35.83 to 37.32 | 0.0731 | 0.0355 | 0.0376 | 0.0000 | 0.0000 |
| 37.32 to 38.82 | 0.0579 | 0.0414 | 0.0165 | 0.0000 | 0.0000 |
| 38.82 to 40.31 | 0.1053 | 0.0745 | 0.0307 | 0.0001 | 0.0000 |
| 40.31 to 41.80 | 0.0858 | 0.0571 | 0.0287 | 0.0000 | 0.0000 |
| 41.80 to 43.29 | 0.0503 | 0.0315 | 0.0188 | 0.0000 | 0.0000 |
| 43.29 to 44.79 | 0.0420 | 0.0271 | 0.0149 | 0.0001 | 0.0000 |

#### Heat capacity and entropy

With x = hν/kT, a mode adds k·x²eˣ/(eˣ − 1)² to the heat capacity, k[x/(eˣ − 1) − ln(1 − e⁻ˣ)] to the entropy, and hν/2 + kT ln(1 − e⁻ˣ) to the free energy. These are averaged over the mesh, and given per atom. The mean square frequency is 520.03 THz², which corresponds to a Debye temperature of (h/k)·√(5⟨ν²⟩/3) = 1413 K.

| T (K) | Free energy (meV) | Energy (meV) | Entropy (k) | Cv (k) | Cv (J/(g K)) |
| --- | --- | --- | --- | --- | --- |
| 0 | 120.37 | 120.37 | 0.0000 | 0.0000 | 0.0000 |
| 30 | 120.35 | 120.44 | 0.0331 | 0.0903 | 0.0303 |
| 40 | 120.31 | 120.54 | 0.0676 | 0.1532 | 0.0514 |
| 50 | 120.24 | 120.70 | 0.1086 | 0.2166 | 0.0728 |
| 75 | 119.88 | 121.34 | 0.2262 | 0.3733 | 0.1254 |
| 100 | 119.25 | 122.31 | 0.3548 | 0.5274 | 0.1771 |
| 125 | 118.35 | 123.61 | 0.4888 | 0.6789 | 0.2280 |
| 150 | 117.15 | 125.23 | 0.6257 | 0.8267 | 0.2777 |
| 200 | 113.85 | 129.41 | 0.9025 | 1.1068 | 0.3717 |
| 250 | 109.37 | 134.73 | 1.1772 | 1.3600 | 0.4568 |
| 300 | 103.72 | 141.08 | 1.4453 | 1.5831 | 0.5317 |
| 350 | 96.93 | 148.33 | 1.7042 | 1.7760 | 0.5965 |
| 400 | 89.05 | 156.35 | 1.9524 | 1.9406 | 0.6518 |
| 450 | 80.12 | 165.02 | 2.1892 | 2.0800 | 0.6986 |
| 500 | 70.20 | 174.24 | 2.4147 | 2.1977 | 0.7381 |
| 600 | 47.56 | 194.01 | 2.8325 | 2.3807 | 0.7996 |
| 700 | 21.50 | 215.12 | 3.2099 | 2.5120 | 0.8437 |
| 800 | −7.66 | 237.20 | 3.5519 | 2.6079 | 0.8759 |
| 900 | −39.63 | 260.00 | 3.8634 | 2.6793 | 0.8999 |
| 1000 | −74.17 | 283.33 | 4.1486 | 2.7335 | 0.9181 |

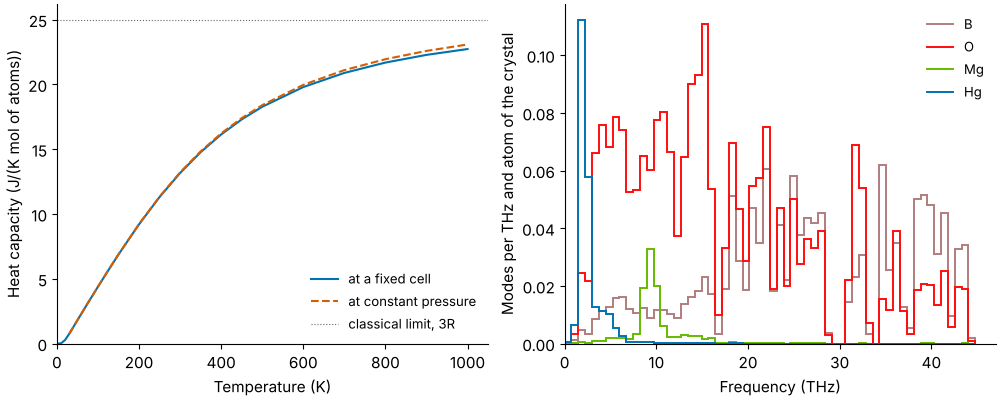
The lattice's heat capacity in F2 (left), and the density of the phonons from which it comes, divided among the elements by their shares of each mode's kinetic energy (right).

#### Stiffness

The cell was strained by ±0.6% in each of the six Voigt directions, with shears as engineering strains, and its atoms were relaxed each time. x, y and z are the Cartesian axes in which the conventional cell's unit vectors are a = (1.000, 0.000, 0.000), b = (−0.500, 0.866, 0.000), c = (0.000, 0.000, 1.000). Stresses are in GPa, and positive in tension.

| Strain | xx | yy | zz | yz | xz | xy | Energy (meV/atom) | Largest shift (Å) |
| --- | --- | --- | --- | --- | --- | --- | --- | --- |
| +xx | 1.757 | 0.387 | 0.260 | −0.026 | 0.000 | 0.000 | 0.311 | 0.026 |
| −xx | −1.781 | −0.392 | −0.267 | 0.017 | 0.000 | 0.000 | 0.309 | 0.026 |
| +yy | 0.381 | 1.762 | 0.259 | 0.027 | 0.000 | 0.000 | 0.307 | 0.024 |
| −yy | −0.397 | −1.776 | −0.266 | −0.017 | 0.000 | 0.000 | 0.313 | 0.025 |
| +zz | 0.260 | 0.260 | 1.182 | 0.000 | 0.000 | 0.000 | 0.211 | 0.016 |
| −zz | −0.265 | −0.265 | −1.201 | 0.000 | 0.000 | 0.000 | 0.209 | 0.015 |
| +yz | −0.020 | 0.024 | 0.002 | 0.177 | 0.000 | 0.000 | 0.036 | 0.011 |
| −yz | 0.024 | −0.021 | 0.001 | −0.178 | 0.000 | 0.000 | 0.031 | 0.011 |
| +xz | 0.002 | 0.002 | 0.001 | −0.001 | 0.179 | −0.022 | 0.036 | 0.012 |
| −xz | 0.002 | 0.002 | 0.001 | −0.001 | −0.179 | 0.022 | 0.036 | 0.012 |
| +xy | 0.004 | −0.002 | 0.000 | −0.002 | −0.022 | 0.691 | 0.125 | 0.024 |
| −xy | 0.004 | −0.002 | 0.000 | −0.001 | 0.022 | −0.691 | 0.120 | 0.024 |

Each column of the stiffness is the difference between two such stresses over 0.012. So C₁₁ = (1.757 − (−1.781))/0.012 = 294.9 GPa. Making the matrix symmetric and giving it the relaxed structure's symmetry changes no entry by more than 0.2 GPa.

| C (GPa) | xx | yy | zz | yz | xz | xy |
| --- | --- | --- | --- | --- | --- | --- |
| xx | 294.9 | 64.8 | 43.8 | −3.7 | 0.0 | 0.0 |
| yy | 64.8 | 294.9 | 43.8 | 3.7 | 0.0 | 0.0 |
| zz | 43.8 | 43.8 | 198.6 | 0.0 | 0.0 | 0.0 |
| yz | −3.7 | 3.7 | 0.0 | 29.7 | 0.0 | 0.0 |
| xz | 0.0 | 0.0 | 0.0 | 0.0 | 29.7 | −3.7 |
| xy | 0.0 | 0.0 | 0.0 | 0.0 | −3.7 | 115.1 |

Its least eigenvalue is 29.5 GPa, so it resists every strain. Its inverse is the compliance S, and one over the sum of S's upper left nine entries is the static bulk modulus under even pressure, 116.2 GPa.

#### Grüneisen parameters

The force constants were calculated again in each of the twelve strained cells. A mode with eigenvector e and angular frequency ω then has γᵢ = −⟨e|∂D/∂εᵢ|e⟩/(2ω²) = −∂ln ω/∂εᵢ, where D is the dynamical matrix, and its volume parameter is the mean of γ along x, y and z. The optical modes at Γ are these. Each tensor is given the relaxed structure's symmetry, since a supercell can have less. Modes within 0.005 THz share their mean. No separate long-range electric term is added to the phonons, so the splitting of longitudinal from transverse optical modes is missing at Γ and rough near it.

| Mode | THz | Mostly | γ xx | γ yy | γ zz | γ volume |
| --- | --- | --- | --- | --- | --- | --- |
| 4 | 2.10 | Hg 85% | −1.16 | −1.16 | 2.18 | −0.05 |
| 5 | 2.12 | Hg 85% | −0.69 | −0.69 | 2.25 | 0.29 |
| 6 | 2.74 | O 79% | −1.00 | −1.00 | 1.23 | −0.26 |
| 7 | 2.75 | O 77% | −1.04 | −1.04 | 0.86 | −0.41 |
| 8 | 3.01 | Hg 97% | 1.94 | 1.94 | 0.73 | 1.54 |
| 9 | 3.09 | O 47% | −0.62 | −0.62 | 2.73 | 0.50 |
| 10 | 3.10 | O 45% | −0.42 | −0.42 | 2.66 | 0.61 |
| 11 | 3.96 | O 94% | −0.99 | −0.99 | −2.72 | −1.56 |
| 12 | 4.03 | O 75% | 1.08 | 1.08 | 3.02 | 1.73 |
| 13 | 4.03 | O 75% | 1.13 | 1.13 | 2.89 | 1.72 |
| 14 | 4.46 | O 86% | −0.52 | −0.52 | 3.31 | 0.76 |
| 15 | 4.46 | O 85% | −0.52 | −0.52 | 3.31 | 0.76 |
| 16 | 4.66 | Hg 49% | 1.97 | 1.97 | 0.34 | 1.42 |
| 17 | 5.65 | O 84% | −0.28 | −0.28 | 2.68 | 0.71 |
| 18 | 5.66 | O 84% | −0.28 | −0.28 | 2.68 | 0.71 |
| 19 | 6.39 | O 89% | 2.06 | 2.06 | 2.77 | 2.30 |
| 20 | 7.71 | O 85% | −0.18 | −0.18 | 0.29 | −0.03 |
| 21 | 7.71 | O 85% | −0.18 | −0.18 | 0.29 | −0.03 |
| 22 | 9.02 | Mg 58% | 1.38 | 1.38 | 1.47 | 1.41 |
| 23 | 9.02 | Mg 58% | 1.38 | 1.38 | 1.47 | 1.41 |
| 24 | 9.11 | O 94% | −0.13 | −0.13 | 0.57 | 0.10 |
| 25 | 9.52 | Mg 69% | 2.33 | 2.33 | 1.70 | 2.12 |
| 26 | 9.70 | O 78% | 0.70 | 0.70 | 1.01 | 0.80 |
| 27 | 9.70 | O 78% | 0.70 | 0.70 | 1.01 | 0.80 |
| 28 | 9.85 | O 89% | 0.20 | 0.20 | 0.58 | 0.33 |
| 29 | 9.85 | O 89% | 0.20 | 0.20 | 0.58 | 0.33 |
| 30 | 10.13 | O 79% | 0.03 | 0.03 | 0.06 | 0.04 |
| 31 | 10.48 | O 85% | 0.44 | 0.44 | 0.91 | 0.60 |
| 32 | 10.64 | O 87% | 0.26 | 0.26 | 0.74 | 0.42 |
| 33 | 10.64 | O 87% | 0.26 | 0.26 | 0.74 | 0.42 |
| 34 | 10.85 | O 83% | 0.29 | 0.29 | 0.49 | 0.36 |
| 35 | 11.56 | O 74% | 0.45 | 0.45 | 0.58 | 0.49 |
| 36 | 11.80 | O 87% | 1.05 | 1.05 | 0.55 | 0.89 |
| 37 | 11.80 | O 87% | 1.05 | 1.05 | 0.55 | 0.89 |
| 38 | 12.78 | O 78% | 1.25 | 1.25 | 1.08 | 1.19 |
| 39 | 12.78 | O 78% | 1.25 | 1.25 | 1.08 | 1.19 |
| 40 | 13.30 | O 67% | 0.10 | 0.10 | 0.15 | 0.11 |
| 41 | 13.55 | O 58% | 0.12 | 0.12 | 0.24 | 0.16 |
| 42 | 13.87 | O 82% | 1.38 | 1.38 | 1.52 | 1.43 |
| 43 | 13.87 | O 82% | 1.38 | 1.38 | 1.52 | 1.43 |
| 44 | 14.23 | O 80% | 1.56 | 1.56 | 0.60 | 1.24 |
| 45 | 14.64 | O 76% | 1.43 | 1.43 | 1.67 | 1.51 |
| 46 | 14.64 | O 76% | 1.43 | 1.43 | 1.67 | 1.51 |
| 47 | 14.70 | O 81% | 1.15 | 1.15 | 0.58 | 0.96 |
| 48 | 14.72 | O 80% | 0.72 | 0.72 | 0.52 | 0.66 |
| 49 | 15.38 | O 79% | 1.08 | 1.08 | 1.64 | 1.27 |
| 50 | 15.38 | O 79% | 1.08 | 1.08 | 1.64 | 1.27 |
| 51 | 15.94 | O 82% | 1.48 | 1.48 | 0.71 | 1.22 |
| 52 | 17.02 | O 77% | 0.91 | 0.91 | 0.21 | 0.68 |
| 53 | 17.90 | B 69% | −0.18 | −0.18 | −0.38 | −0.25 |
| 54 | 18.20 | O 83% | 1.10 | 1.10 | 0.73 | 0.98 |
| 55 | 18.52 | O 56% | 0.17 | 0.17 | 0.17 | 0.17 |
| 56 | 18.53 | O 56% | 0.17 | 0.17 | 0.17 | 0.17 |
| 57 | 18.68 | O 71% | 0.94 | 0.94 | 0.51 | 0.80 |
| 58 | 18.90 | O 83% | 0.96 | 0.96 | 0.87 | 0.93 |
| 59 | 20.33 | B 59% | 0.00 | 0.00 | −0.33 | −0.11 |
| 60 | 20.33 | B 59% | 0.00 | 0.00 | −0.33 | −0.11 |
| 61 | 21.13 | O 58% | −0.02 | −0.02 | −0.24 | −0.09 |
| 62 | 21.14 | O 58% | −0.01 | −0.01 | −0.24 | −0.09 |
| 63 | 21.82 | O 62% | 0.63 | 0.63 | 0.06 | 0.44 |
| 64 | 21.83 | O 62% | 0.63 | 0.63 | 0.06 | 0.44 |
| 65 | 22.02 | O 62% | 0.32 | 0.32 | 0.01 | 0.22 |
| 66 | 22.02 | O 62% | 0.32 | 0.32 | 0.01 | 0.22 |
| 67 | 22.22 | B 70% | −0.27 | −0.27 | −0.08 | −0.21 |
| 68 | 22.49 | O 68% | 0.75 | 0.75 | 0.22 | 0.58 |
| 69 | 22.49 | O 68% | 0.75 | 0.75 | 0.22 | 0.58 |
| 70 | 22.93 | O 53% | 0.77 | 0.77 | 0.40 | 0.65 |
| 71 | 23.52 | O 55% | 0.97 | 0.97 | 0.30 | 0.75 |
| 72 | 23.52 | O 55% | 0.97 | 0.97 | 0.30 | 0.75 |
| 73 | 23.79 | B 62% | 1.02 | 1.02 | 0.29 | 0.78 |
| 74 | 23.80 | B 62% | 1.02 | 1.02 | 0.29 | 0.78 |
| 75 | 25.01 | O 54% | 1.04 | 1.04 | 0.90 | 0.99 |
| 76 | 25.01 | O 54% | 1.04 | 1.04 | 0.90 | 0.99 |
| 77 | 25.05 | B 57% | 1.33 | 1.33 | 0.58 | 1.08 |
| 78 | 25.72 | B 55% | 1.33 | 1.33 | 0.59 | 1.08 |
| 79 | 26.06 | B 61% | 1.39 | 1.39 | 0.58 | 1.12 |
| 80 | 26.07 | B 61% | 1.39 | 1.39 | 0.58 | 1.12 |
| 81 | 26.52 | B 59% | 1.35 | 1.35 | 0.87 | 1.19 |
| 82 | 26.52 | B 59% | 1.35 | 1.35 | 0.87 | 1.19 |
| 83 | 28.26 | B 59% | 1.44 | 1.44 | 0.70 | 1.20 |
| 84 | 28.30 | B 51% | 1.34 | 1.34 | 0.46 | 1.05 |
| 85 | 31.31 | O 83% | 0.55 | 0.55 | 0.34 | 0.48 |
| 86 | 31.85 | O 88% | 0.66 | 0.66 | 0.18 | 0.50 |
| 87 | 32.00 | O 53% | 0.47 | 0.47 | 0.29 | 0.41 |
| 88 | 32.01 | O 53% | 0.47 | 0.47 | 0.29 | 0.41 |
| 89 | 32.50 | O 67% | 0.75 | 0.75 | 0.27 | 0.59 |
| 90 | 32.50 | O 67% | 0.75 | 0.75 | 0.27 | 0.59 |
| 91 | 34.64 | B 74% | 0.54 | 0.54 | 0.65 | 0.58 |
| 92 | 34.65 | B 74% | 0.54 | 0.54 | 0.65 | 0.58 |
| 93 | 35.27 | B 78% | 0.33 | 0.33 | 0.51 | 0.39 |
| 94 | 35.80 | O 54% | 0.17 | 0.17 | 0.80 | 0.38 |
| 95 | 35.80 | O 54% | 0.17 | 0.17 | 0.80 | 0.38 |
| 96 | 38.32 | O 60% | −0.19 | −0.19 | 0.62 | 0.08 |
| 97 | 38.49 | B 71% | 0.76 | 0.76 | 0.10 | 0.54 |
| 98 | 38.49 | B 71% | 0.76 | 0.76 | 0.10 | 0.54 |
| 99 | 38.70 | B 71% | 0.72 | 0.72 | 0.23 | 0.56 |
| 100 | 38.71 | B 71% | 0.72 | 0.72 | 0.22 | 0.55 |
| 101 | 39.06 | B 74% | 0.70 | 0.70 | −0.02 | 0.46 |
| 102 | 39.99 | B 75% | 0.74 | 0.74 | 0.09 | 0.52 |
| 103 | 40.84 | B 75% | 0.85 | 0.85 | 0.14 | 0.61 |
| 104 | 41.25 | B 76% | 0.75 | 0.75 | 0.10 | 0.53 |
| 105 | 41.67 | B 63% | 0.70 | 0.70 | 0.15 | 0.52 |
| 106 | 41.67 | B 63% | 0.70 | 0.70 | 0.15 | 0.52 |
| 107 | 43.05 | B 62% | 0.43 | 0.43 | 0.18 | 0.35 |
| 108 | 43.06 | B 62% | 0.43 | 0.43 | 0.18 | 0.35 |

Over the whole mesh, with the branches numbered by frequency at each wave vector:

| Branch | Range (THz) | Mean γ | Its standard deviation | Heat capacity at 300 K (k) | Mostly |
| --- | --- | --- | --- | --- | --- |
| 1 | 0.46 to 1.90 | −0.14 | 0.50 | 0.994 | Hg 69% |
| 2 | 0.51 to 2.09 | 0.01 | 0.38 | 0.992 | Hg 75% |
| 3 | 0.82 to 2.19 | 0.23 | 0.37 | 0.991 | Hg 80% |
| 4 | 2.06 to 2.28 | 0.27 | 0.25 | 0.990 | Hg 84% |
| 5 | 2.11 to 2.54 | 0.43 | 0.22 | 0.989 | Hg 81% |
| 6 | 2.36 to 2.80 | 0.41 | 0.27 | 0.987 | Hg 71% |
| 7 | 2.73 to 3.30 | 0.03 | 0.33 | 0.981 | O 63% |
| 8 | 2.81 to 3.82 | 0.30 | 0.52 | 0.975 | O 77% |
| 9 | 2.98 to 3.91 | 0.35 | 0.43 | 0.972 | O 80% |
| 10 | 3.16 to 4.31 | 0.45 | 0.38 | 0.968 | O 77% |
| 11 | 3.50 to 4.57 | 0.67 | 0.38 | 0.962 | O 74% |
| 12 | 3.79 to 4.87 | 0.82 | 0.35 | 0.957 | O 72% |
| 13 | 4.14 to 5.31 | 0.71 | 0.37 | 0.951 | O 74% |
| 14 | 4.30 to 5.45 | 0.71 | 0.33 | 0.947 | O 76% |
| 15 | 4.57 to 5.79 | 0.89 | 0.21 | 0.941 | O 75% |
| 16 | 4.71 to 6.11 | 1.00 | 0.25 | 0.934 | O 78% |
| 17 | 5.31 to 6.26 | 1.10 | 0.28 | 0.929 | O 78% |
| 18 | 5.43 to 6.61 | 0.73 | 0.27 | 0.922 | O 77% |
| 19 | 6.31 to 6.77 | 1.13 | 0.55 | 0.913 | O 79% |
| 20 | 6.54 to 7.64 | 0.44 | 0.31 | 0.903 | O 81% |
| 21 | 6.67 to 7.94 | 0.47 | 0.31 | 0.898 | O 79% |
| 22 | 7.34 to 8.90 | 0.58 | 0.22 | 0.881 | O 78% |
| 23 | 7.61 to 9.04 | 0.63 | 0.26 | 0.872 | O 76% |
| 24 | 7.92 to 9.16 | 0.75 | 0.26 | 0.861 | O 66% |
| 25 | 8.22 to 9.47 | 0.86 | 0.28 | 0.853 | O 66% |
| 26 | 8.46 to 9.63 | 0.92 | 0.39 | 0.846 | O 63% |
| 27 | 8.95 to 9.82 | 0.97 | 0.26 | 0.835 | O 64% |
| 28 | 9.24 to 9.90 | 1.13 | 0.28 | 0.827 | O 61% |
| 29 | 9.41 to 10.14 | 1.32 | 0.47 | 0.820 | O 54% |
| 30 | 9.79 to 10.38 | 0.82 | 0.17 | 0.807 | O 71% |
| 31 | 10.21 to 10.74 | 0.72 | 0.16 | 0.800 | O 76% |
| 32 | 10.33 to 10.89 | 0.65 | 0.12 | 0.794 | O 80% |
| 33 | 10.46 to 11.18 | 0.62 | 0.11 | 0.783 | O 82% |
| 34 | 10.82 to 11.36 | 0.36 | 0.05 | 0.772 | O 86% |
| 35 | 11.04 to 11.61 | 0.36 | 0.10 | 0.766 | O 85% |
| 36 | 11.48 to 12.12 | 0.51 | 0.13 | 0.752 | O 81% |
| 37 | 12.08 to 12.75 | 1.00 | 0.19 | 0.725 | O 75% |
| 38 | 12.34 to 13.28 | 1.02 | 0.15 | 0.713 | O 80% |
| 39 | 12.47 to 13.38 | 1.02 | 0.14 | 0.703 | O 79% |
| 40 | 13.24 to 13.79 | 0.89 | 0.12 | 0.688 | O 82% |
| 41 | 13.50 to 13.97 | 0.87 | 0.14 | 0.680 | O 83% |
| 42 | 13.59 to 14.17 | 0.89 | 0.11 | 0.674 | O 82% |
| 43 | 14.03 to 14.50 | 1.02 | 0.11 | 0.659 | O 80% |
| 44 | 14.19 to 14.72 | 1.20 | 0.12 | 0.652 | O 82% |
| 45 | 14.33 to 15.07 | 1.14 | 0.13 | 0.641 | O 83% |
| 46 | 14.41 to 15.30 | 1.09 | 0.12 | 0.632 | O 84% |
| 47 | 14.76 to 15.44 | 1.12 | 0.09 | 0.627 | O 84% |
| 48 | 14.86 to 15.69 | 1.07 | 0.16 | 0.617 | O 79% |
| 49 | 15.29 to 15.71 | 1.17 | 0.08 | 0.611 | O 79% |
| 50 | 15.43 to 16.04 | 1.27 | 0.07 | 0.601 | O 74% |
| 51 | 15.79 to 16.20 | 1.31 | 0.07 | 0.593 | O 73% |
| 52 | 16.78 to 17.99 | 0.44 | 0.11 | 0.546 | O 68% |
| 53 | 17.66 to 18.31 | 0.30 | 0.11 | 0.528 | O 61% |
| 54 | 17.86 to 18.38 | 0.39 | 0.20 | 0.520 | O 62% |
| 55 | 18.12 to 18.73 | 0.41 | 0.28 | 0.513 | O 58% |
| 56 | 18.20 to 18.83 | 0.27 | 0.18 | 0.505 | O 53% |
| 57 | 18.48 to 19.07 | 0.38 | 0.12 | 0.496 | O 62% |
| 58 | 18.87 to 19.36 | 0.33 | 0.16 | 0.485 | O 61% |
| 59 | 19.22 to 20.38 | 0.10 | 0.20 | 0.458 | O 57% |
| 60 | 19.36 to 20.66 | 0.07 | 0.16 | 0.451 | O 57% |
| 61 | 20.38 to 21.10 | 0.14 | 0.10 | 0.434 | O 56% |
| 62 | 20.54 to 21.24 | 0.24 | 0.16 | 0.428 | O 55% |
| 63 | 20.64 to 21.76 | 0.34 | 0.10 | 0.419 | O 58% |
| 64 | 20.97 to 21.84 | 0.35 | 0.09 | 0.411 | O 62% |
| 65 | 21.31 to 22.00 | 0.37 | 0.09 | 0.401 | O 65% |
| 66 | 21.42 to 22.09 | 0.30 | 0.13 | 0.395 | O 59% |
| 67 | 21.78 to 22.25 | 0.23 | 0.14 | 0.391 | O 53% |
| 68 | 21.93 to 22.47 | 0.20 | 0.20 | 0.384 | O 53% |
| 69 | 22.30 to 22.62 | 0.19 | 0.16 | 0.376 | B 51% |
| 70 | 22.99 to 23.46 | 0.65 | 0.04 | 0.353 | O 54% |
| 71 | 23.28 to 23.56 | 0.64 | 0.06 | 0.347 | O 53% |
| 72 | 23.50 to 24.30 | 0.71 | 0.06 | 0.335 | O 52% |
| 73 | 23.84 to 24.76 | 0.99 | 0.08 | 0.317 | B 55% |
| 74 | 23.93 to 24.97 | 0.96 | 0.09 | 0.310 | B 51% |
| 75 | 24.82 to 25.39 | 0.98 | 0.05 | 0.302 | B 55% |
| 76 | 24.94 to 25.60 | 1.00 | 0.04 | 0.295 | B 57% |
| 77 | 25.18 to 25.75 | 1.01 | 0.03 | 0.290 | B 58% |
| 78 | 25.74 to 26.54 | 0.93 | 0.06 | 0.274 | B 52% |
| 79 | 25.92 to 26.99 | 0.95 | 0.06 | 0.264 | B 55% |
| 80 | 26.06 to 27.35 | 0.97 | 0.06 | 0.258 | B 55% |
| 81 | 26.48 to 27.55 | 1.06 | 0.11 | 0.252 | B 56% |
| 82 | 26.71 to 28.14 | 1.07 | 0.07 | 0.242 | B 58% |
| 83 | 27.61 to 28.23 | 1.06 | 0.05 | 0.235 | B 56% |
| 84 | 27.94 to 28.58 | 1.01 | 0.06 | 0.228 | B 50% |
| 85 | 31.12 to 31.37 | 0.45 | 0.02 | 0.171 | O 61% |
| 86 | 31.54 to 31.86 | 0.52 | 0.03 | 0.164 | O 75% |
| 87 | 31.77 to 32.03 | 0.51 | 0.02 | 0.160 | O 75% |
| 88 | 31.97 to 32.30 | 0.54 | 0.05 | 0.157 | O 71% |
| 89 | 32.30 to 32.79 | 0.52 | 0.04 | 0.150 | O 59% |
| 90 | 32.54 to 32.95 | 0.56 | 0.02 | 0.146 | O 67% |
| 91 | 34.55 to 34.71 | 0.53 | 0.05 | 0.122 | B 80% |
| 92 | 34.61 to 34.80 | 0.51 | 0.04 | 0.121 | B 81% |
| 93 | 35.04 to 35.43 | 0.55 | 0.06 | 0.114 | B 71% |
| 94 | 35.80 to 36.23 | 0.38 | 0.00 | 0.105 | O 54% |
| 95 | 35.82 to 36.43 | 0.38 | 0.01 | 0.104 | O 52% |
| 96 | 36.49 to 38.42 | 0.41 | 0.04 | 0.094 | B 55% |
| 97 | 38.45 to 38.64 | 0.48 | 0.02 | 0.080 | B 74% |
| 98 | 38.66 to 38.88 | 0.49 | 0.02 | 0.078 | B 72% |
| 99 | 38.78 to 39.31 | 0.51 | 0.02 | 0.075 | B 72% |
| 100 | 39.05 to 39.71 | 0.50 | 0.03 | 0.072 | B 70% |
| 101 | 39.27 to 40.10 | 0.46 | 0.05 | 0.069 | B 69% |
| 102 | 39.97 to 40.71 | 0.59 | 0.03 | 0.066 | B 72% |
| 103 | 40.67 to 41.47 | 0.51 | 0.06 | 0.062 | B 68% |
| 104 | 41.12 to 41.85 | 0.41 | 0.07 | 0.057 | B 64% |
| 105 | 41.61 to 41.99 | 0.46 | 0.04 | 0.056 | B 64% |
| 106 | 41.73 to 43.06 | 0.38 | 0.05 | 0.050 | B 62% |
| 107 | 42.73 to 43.71 | 0.40 | 0.02 | 0.047 | B 64% |
| 108 | 42.80 to 44.78 | 0.42 | 0.04 | 0.045 | B 64% |

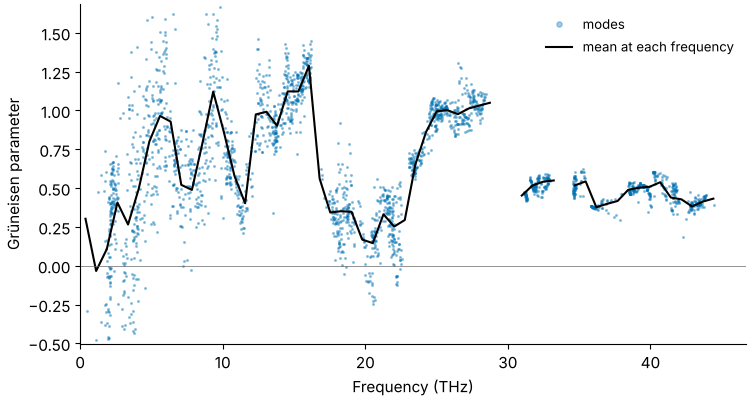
The volume Grüneisen parameters of 2,500 modes of F2 picked at random from the mesh, of which 19 lie outside the plot. A positive one softens as the crystal swells. Modes with a negative one hold 6.4% of the heat capacity at 300 K.

#### Expansion to first order

Warming at a fixed cell builds up a thermal pressure, positive in compression, whose slope with temperature is Σ c·γᵢ/V over the modes, where c is a mode's heat capacity. Letting the cell yield turns that into α = S·Σ c·γ/V. At 300 K, Cv = 1.5831 k per atom and V = 9.286 Å³ per atom, so Cv/V = 2.3537 MPa/K.

| Direction | γ, weighted by heat capacity | Thermal pressure's slope (MPa/K) | α (10⁻⁶/K) |
| --- | --- | --- | --- |
| xx | 0.522 | 1.230 | 2.19 |
| yy | 0.522 | 1.230 | 2.19 |
| zz | 0.932 | 2.194 | 10.08 |
| yz | 0.000 | 0.000 | 0.00 |
| xz | 0.000 | 0.000 | 0.00 |
| xy | 0.000 | 0.000 | 0.00 |

The first three add up to a volume coefficient of 14.5×10⁻⁶/K, and the shears are engineering strains. The tensor's principal values are 2.2, 2.2, 10.1×10⁻⁶/K. Zero-point motion alone swells the static cell by 1.04% in volume. The heat capacity at constant pressure adds T·V·α·C·α, which is 0.0055 k per atom at 300 K.

| T (K) | γ = αBV/Cv | α along a (10⁻⁶/K) | along b | along c | α volume | Volume over the static one (%) | Cp (J/(K mol of atoms)) |
| --- | --- | --- | --- | --- | --- | --- | --- |
| 30 | 0.462 | −0.29 | −0.29 | 1.11 | 0.53 | 1.043 | 0.751 |
| 40 | 0.520 | −0.42 | −0.42 | 1.87 | 1.02 | 1.044 | 1.274 |
| 50 | 0.569 | −0.50 | −0.50 | 2.59 | 1.58 | 1.045 | 1.802 |
| 75 | 0.652 | −0.51 | −0.51 | 4.13 | 3.12 | 1.051 | 3.105 |
| 100 | 0.698 | −0.33 | −0.33 | 5.37 | 4.71 | 1.060 | 4.388 |
| 125 | 0.722 | −0.06 | −0.06 | 6.39 | 6.27 | 1.074 | 5.650 |
| 150 | 0.733 | 0.26 | 0.26 | 7.24 | 7.75 | 1.092 | 6.883 |
| 200 | 0.733 | 0.94 | 0.94 | 8.51 | 10.38 | 1.137 | 9.221 |
| 250 | 0.724 | 1.59 | 1.59 | 9.41 | 12.60 | 1.195 | 11.338 |
| 300 | 0.714 | 2.19 | 2.19 | 10.08 | 14.46 | 1.263 | 13.208 |
| 350 | 0.704 | 2.71 | 2.71 | 10.58 | 16.01 | 1.339 | 14.830 |
| 400 | 0.696 | 3.15 | 3.15 | 10.98 | 17.29 | 1.422 | 16.218 |
| 450 | 0.690 | 3.53 | 3.53 | 11.29 | 18.35 | 1.511 | 17.398 |
| 500 | 0.684 | 3.85 | 3.85 | 11.54 | 19.23 | 1.605 | 18.398 |
| 600 | 0.675 | 4.33 | 4.33 | 11.90 | 20.57 | 1.805 | 19.964 |
| 700 | 0.669 | 4.68 | 4.68 | 12.15 | 21.52 | 2.016 | 21.102 |
| 800 | 0.665 | 4.93 | 4.93 | 12.33 | 22.20 | 2.234 | 21.945 |
| 900 | 0.662 | 5.12 | 5.12 | 12.46 | 22.70 | 2.459 | 22.583 |
| 1000 | 0.660 | 5.26 | 5.26 | 12.55 | 23.08 | 2.688 | 23.079 |

Under 30 K the mesh is too coarse for the few modes that count.

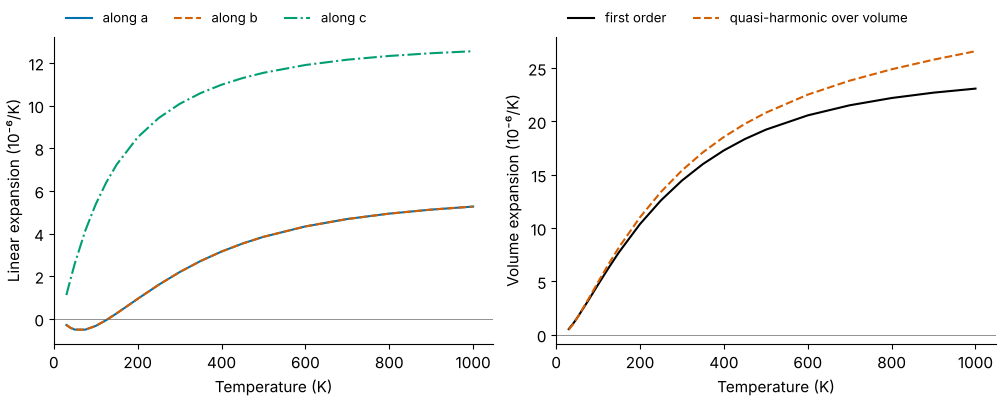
The coefficients of thermal expansion of F2, along the conventional cell's axes to first order (left) and of its volume (right). The quasi-harmonic curve ends where its least free energy leaves the volumes in the fit, or at 1,000 K.

#### The quasi-harmonic approximation over volume

At each of these volumes the cell's shape and the atoms were relaxed in the static potential, and the phonons were calculated again. Energies are in meV per atom, the static one being measured from the static minimum.

| Change (%) | Volume (Å³/atom) | Static energy | Static pressure (GPa) | Lowest mode (THz) | Mean (THz) | Phonons' free energy at 0 K | 300 K | 600 K | 900 K | In the fit |
| --- | --- | --- | --- | --- | --- | --- | --- | --- | --- | --- |
| −3.5 | 8.961 | 4.34 | 4.387 | 0.48 | 19.801 | 122.84 | 106.68 | 51.76 | −33.92 | yes |
| −2.0 | 9.101 | 1.38 | 2.423 | 0.47 | 19.641 | 121.84 | 105.62 | 50.37 | −35.75 | yes |
| −1.0 | 9.193 | 0.34 | 1.183 | 0.46 | 19.520 | 121.09 | 104.61 | 48.86 | −37.85 | yes |
| 0.0 | 9.286 | 0.00 | 0.000 | 0.46 | 19.404 | 120.37 | 103.72 | 47.56 | −39.63 | yes |
| 1.0 | 9.379 | 0.33 | −1.142 | 0.46 | 19.295 | 119.70 | 102.93 | 46.47 | −41.11 | yes |
| 2.0 | 9.472 | 1.32 | −2.246 | 0.45 | 19.184 | 119.01 | 102.10 | 45.27 | −42.73 | yes |
| 3.5 | 9.611 | 3.96 | −3.826 | 0.45 | 19.013 | 117.94 | 100.79 | 43.36 | −45.35 | yes |
| 5.0 | 9.751 | 7.95 | −5.327 | 0.43 | 18.845 | 116.90 | 99.51 | 41.52 | −47.87 | yes |
| 7.0 | 9.936 | 15.23 | −7.222 | 0.42 | 18.621 | 115.52 | 97.79 | 38.99 | −51.35 | yes |
| 9.5 | 10.168 | 27.33 | −9.446 | 0.40 | 18.339 | 113.77 | 95.55 | 35.66 | −55.96 | yes |

The static energy is fitted by a third-order Birch–Murnaghan curve, which gives the calculated pressures within 0.04 GPa, and the phonons' free energy by a parabola, which misses it at 300 K by at most 0.142 meV per atom. Their sum F is least at the equilibrium volume. There B = V·∂²F/∂V², α = (∂s/∂V)/B with s the entropy, and Cp = Cv + T·V·B·α².

| T (K) | Volume (Å³/atom) | B (GPa) | α volume (10⁻⁶/K) | The same to first order | Cp (J/(K mol of atoms)) |
| --- | --- | --- | --- | --- | --- |
| 0 | 9.3849 | 113.7 | 0.0 | 0.0 | 0.000 |
| 50 | 9.3852 | 113.6 | 1.6 | 1.6 | 1.812 |
| 75 | 9.3859 | 113.6 | 3.2 | 3.1 | 3.130 |
| 100 | 9.3868 | 113.5 | 4.9 | 4.7 | 4.425 |
| 125 | 9.3880 | 113.4 | 6.6 | 6.3 | 5.698 |
| 150 | 9.3898 | 113.3 | 8.2 | 7.7 | 6.939 |
| 200 | 9.3943 | 113.0 | 11.0 | 10.4 | 9.289 |
| 250 | 9.4000 | 112.6 | 13.4 | 12.6 | 11.415 |
| 300 | 9.4070 | 112.2 | 15.4 | 14.5 | 13.292 |
| 350 | 9.4145 | 111.7 | 17.1 | 16.0 | 14.918 |
| 400 | 9.4230 | 111.3 | 18.5 | 17.3 | 16.310 |
| 450 | 9.4320 | 110.8 | 19.8 | 18.3 | 17.492 |
| 500 | 9.4417 | 110.3 | 20.8 | 19.2 | 18.494 |
| 600 | 9.4622 | 109.2 | 22.5 | 20.6 | 20.065 |
| 700 | 9.4839 | 108.2 | 23.8 | 21.5 | 21.207 |
| 800 | 9.5072 | 107.1 | 24.9 | 22.2 | 22.058 |
| 900 | 9.5313 | 105.9 | 25.8 | 22.7 | 22.707 |
| 1000 | 9.5564 | 104.8 | 26.6 | 23.1 | 23.215 |

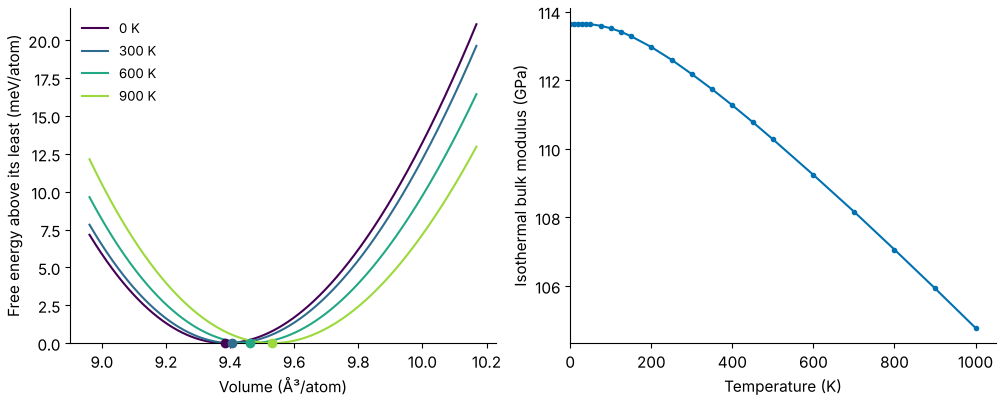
The fitted quasi-harmonic free energy of F2 against volume, each curve measured from its own lowest value, with a dot on each minimum that lies inside the range (left). The bulk modulus is the curvature at the minimum (right).

#### Error bars

The first-order calculation was repeated with a supercell of 1800 atoms, a mesh of 6×6×6 and strains of ±1.0%. Its lowest mode is 0.57 THz. At 300 K the two runs give the following.

| Run | α along a (10⁻⁶/K) | along b | along c | α volume | γ = αBV/Cv | Static B (GPa) | Cp (J/(K mol of atoms)) | Entropy (J/(K mol of atoms)) |
| --- | --- | --- | --- | --- | --- | --- | --- | --- |
| Main | 2.19 | 2.19 | 10.08 | 14.46 | 0.71 | 116.22 | 13.21 | 12.02 |
| Repeated | 2.20 | 2.20 | 10.74 | 15.14 | 0.75 | 116.52 | 13.21 | 12.02 |

The fit over volume was repeated without an outer volume.

| Fit | B (GPa) | α volume (10⁻⁶/K) |
| --- | --- | --- |
| All volumes | 112.18 | 15.41 |
| Without the smallest | 112.24 | 15.89 |
| Without the largest | 112.38 | 15.36 |

| Value | Source | Arithmetic | Change |
| --- | --- | --- | --- |
| Volume expansion, first order (10⁻⁶/K) | supercell, mesh and strain | 15.14 − 14.46 | 0.68 |
| Volume expansion, first order (10⁻⁶/K) | the two theories | 15.41 − 14.46 | 0.95 |
| Volume expansion, quasi-harmonic over volume (10⁻⁶/K) | the two theories | 14.46 − 15.41 | −0.95 |
| Volume expansion, quasi-harmonic over volume (10⁻⁶/K) | the fit's range | 15.89 − 15.41 | 0.48 |
| Grüneisen parameter, αBV/Cv | supercell, mesh and strain | 0.75 − 0.71 | 0.04 |
| Grüneisen parameter, αBV/Cv | the two theories | 0.95 × 0.0494, which is BV/Cv in 10⁶ K | 0.05 |
| Cp (J/(K mol of atoms)) | supercell, mesh and strain | 13.21 − 13.21 | 0.00 |
| Cp (J/(K mol of atoms)) | the expansion's bar | 2 × 1.17/14.46 × 0.05, which is Cp − Cv | 0.01 |
| Vibrational entropy (J/(K mol of atoms)) | supercell, mesh and strain | 12.02 − 12.02 | 0.00 |
| Static bulk modulus (GPa) | supercell, mesh and strain | 116.52 − 116.22 | 0.30 |
| Bulk modulus, quasi-harmonic over volume (GPa) | the fit's range | 112.38 − 112.18 | 0.20 |

A value's bar is the root of the sum of the squares of its changes, and at least one in the last place that is printed.

### The polymorph's values

| At 300 K | Value | Error bar | The bar covers |
| --- | --- | --- | --- |
| Volume expansion, first order (10⁻⁶/K) | 14.5 | ±1.2 | supercell, mesh and strain; the two theories |
| Volume expansion, quasi-harmonic over volume (10⁻⁶/K) | 15.4 | ±1.1 | the two theories; the fit's range |
| Grüneisen parameter, αBV/Cv | 0.71 | ±0.06 | supercell, mesh and strain; the two theories |
| Cp (J/(K mol of atoms)) | 13.21 | ±0.01 | supercell, mesh and strain; the expansion's bar |
| Vibrational entropy (J/(K mol of atoms)) | 12.02 | ±0.01 | supercell, mesh and strain |
| Static bulk modulus (GPa) | 116.2 | ±0.3 | supercell, mesh and strain |
| Bulk modulus, quasi-harmonic over volume (GPa) | 112.2 | ±0.2 | the fit's range |
| Cp (J/(g K)) | 0.534 | ±0.001 | supercell, mesh and strain; the expansion's bar |
| Debye temperature of the hot limit, from the mean square frequency (K) | 1413 | not calculated | nothing |

The linear expansion of F2 at 300 K, to first order and in 10⁻⁶/K, is:

| Run | Along a | Along b | Along c | Least principal value | Middle | Greatest |
| --- | --- | --- | --- | --- | --- | --- |
| Main | 2.2 | 2.2 | 10.1 | 2.2 | 2.2 | 10.1 |
| Repeated with other settings | 2.2 | 2.2 | 10.7 | 2.2 | 2.2 | 10.7 |

As a test, six supercells were drawn from the harmonic phonons' own distribution of displacements, with zero-point motion. This is the rms force that the harmonic constants miss in them, as a share of the whole, at the first of 100, 300 and 600 K where it passes 40%. The test's supercell is smaller than the phonons', and has harmonic constants of its own. A large share need not shift an element's mean frequency much.

| T (K) | All atoms of F2 | B | O | Mg | Hg |
| --- | --- | --- | --- | --- | --- |
| 600 | 29% | 27% | 29% | 27% | 46% |

No bar covers anharmonicity beyond the quasi-harmonic level or the functional's error. For Hg in F2 46% of the rms force isn't harmonic at 600 K, so that element's motion is rough from there. No separate long-range electric term is added to the phonons, so the splitting of longitudinal from transverse optical modes is missing at Γ and rough near it. Values above room temperature assume that the phase survives.

## Powder patterns and thermal motion of polymorph F2

DFT here is VASP in r²SCAN+rVV10.

The phonons here are calculated in the learned interatomic potential that was used for the structure search.

A powder pattern is how a laboratory would recognise the phase. The lines' places follow from the cell by Bragg's law, λ = 2d sin θ, and their strengths from the structure factor F = Σ f·exp(−2π² g·U·g)·exp(2πi g·r), summed over the atoms. Here g is the reciprocal vector of length 1/d, r an atom's place, U its tensor of mean square displacements, and f its scattering strength. For X-rays f starts at the atomic number and falls with sin θ/λ, and for neutrons it's a fixed length, which doesn't grow with the atomic number. Both come from standard tables for neutral, natural atoms. The wavelength is set to λ = 1.5406 Å (copper Kα₁) throughout.

Polymorph F2's values are those of ordering F2-1 (R32, 36 atoms) alone. It stands for 100% of the weight at 300 K, which is its own and that of any other orderings that weren't calculated and are assigned to it. It is periodic, so disorder among the sites isn't included.

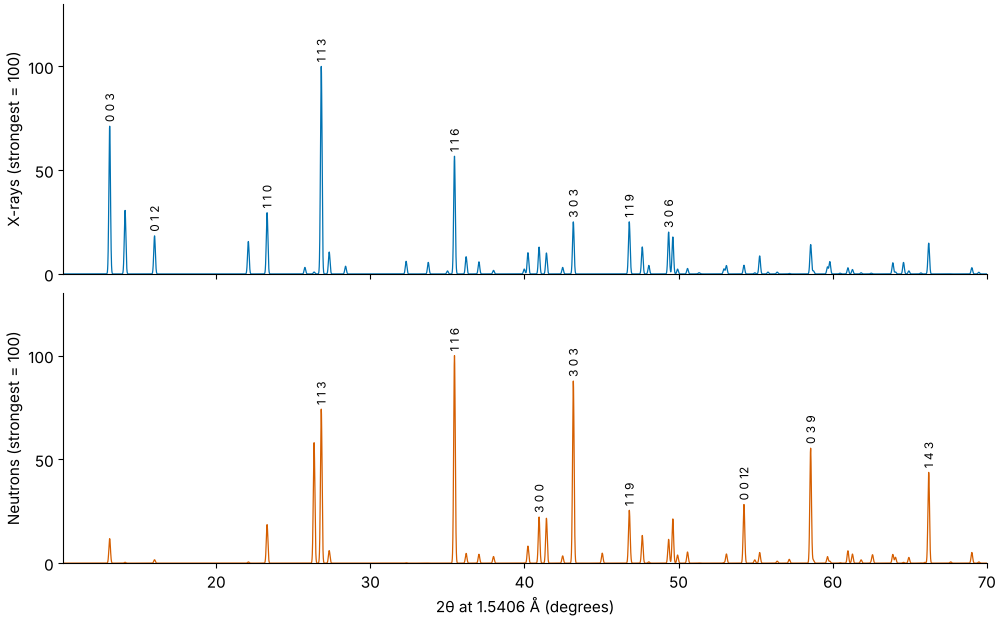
The calculated powder pattern of F2, for X-rays (top) and neutrons (bottom). Lines are given a full width of 0.12°, and some strong peaks are labelled, in the conventional cell of F2, by the reflection that adds the most at their top.

### Polymorph F2

DFT's static cell, in R32, has a = 7.600, b = 7.600 and c = 20.172 Å, with α = 90.0°, β = 90.0° and γ = 120.0°. The thermal strain comes from the learned potential's phonons in twelve strained cells. To first order it is the elastic compliance times Σ E·γ/V, where E is a mode's energy with its zero-point part, γ its Grüneisen tensor and V the volume. At 300 K that gives 0.37%, 0.37% and 0.52% along a, b and c. The cell then has a = 7.629, b = 7.629 and c = 20.276 Å, with α = 90.0°, β = 90.0° and γ = 120.0°, which is 1.3% larger in volume. The fractional coordinates are left as DFT's.

#### Thermal motion

An atom of mass m has U = Σ E·e·e*/(m·ω²), averaged over the mesh's wave vectors and summed over the branches, where E is a mode's energy with its zero-point part and e the atom's part of its eigenvector. These come from the learned potential's harmonic phonons, on a mesh of 8×8×8. A finite mesh misses a little of the longest waves' motion. At 300 K the distinct sites have the following, in Å², with B = 8π²U for the mean.

| Element and Wyckoff letter | x | y | z | Least U | Middle | Greatest | Mean U | B |
| --- | --- | --- | --- | --- | --- | --- | --- | --- |
| B f | 0.9822 | 0.3185 | 0.2319 | 0.0042 | 0.0045 | 0.0060 | 0.0049 | 0.38 |
| B f | 0.3302 | 0.3307 | 0.0789 | 0.0038 | 0.0040 | 0.0069 | 0.0049 | 0.39 |
| O f | 0.4100 | 0.2072 | 0.2738 | 0.0036 | 0.0039 | 0.0090 | 0.0055 | 0.43 |
| O f | 0.1312 | 0.2585 | 0.2579 | 0.0034 | 0.0048 | 0.0145 | 0.0076 | 0.60 |
| O f | 0.2047 | 0.4076 | 0.0891 | 0.0035 | 0.0049 | 0.0150 | 0.0078 | 0.62 |
| O e | 0.9223 | 0.2557 | 0.1667 | 0.0050 | 0.0095 | 0.0190 | 0.0112 | 0.88 |
| Mg a | 0.0000 | 0.0000 | 0.0000 | 0.0044 | 0.0044 | 0.0054 | 0.0047 | 0.37 |
| Hg c | 0.3333 | 0.6667 | 0.0050 | 0.0056 | 0.0071 | 0.0071 | 0.0066 | 0.52 |

| T (K) | Mean U of B | Mean U of O | Mean U of Mg | Mean U of Hg |
| --- | --- | --- | --- | --- |
| 0 | 0.0025 | 0.0030 | 0.0023 | 0.0011 |
| 100 | 0.0030 | 0.0038 | 0.0027 | 0.0024 |
| 200 | 0.0039 | 0.0056 | 0.0036 | 0.0045 |
| 300 | 0.0049 | 0.0076 | 0.0047 | 0.0066 |
| 400 | 0.0060 | 0.0097 | 0.0060 | 0.0088 |
| 600 | 0.0084 | 0.0140 | 0.0087 | 0.0131 |
| 900 | 0.0121 | 0.0207 | 0.0128 | 0.0197 |

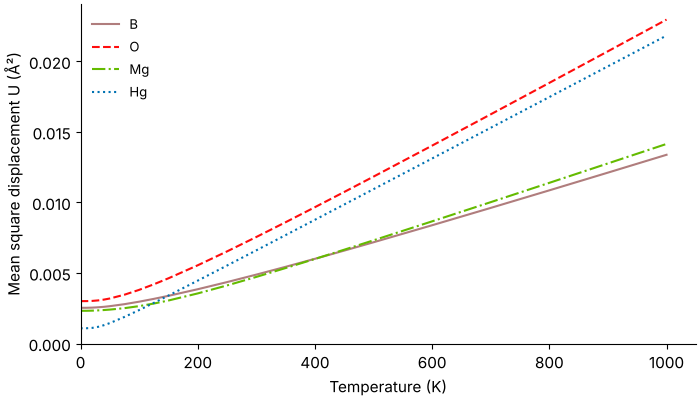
The harmonic mean square displacement along one direction in F2, averaged over directions and over each element's atoms. What remains at 0 K is zero-point motion.

#### The strongest X-ray line, worked through

For 1 1 3, d = 3.3218 Å, so 2θ = 26.82° and sin θ/λ = 0.1505 per Å. Each element's sum is over its atoms in the calculated cell of 36, and holds their phases and thermal factors.

| Element | f (electrons) | Sum, real part | Imaginary part |
| --- | --- | --- | --- |
| B | 3.31 | 0.735 | −2.137 |
| O | 6.46 | 0.745 | −1.958 |
| Mg | 9.48 | 0.992 | 0.000 |
| Hg | 72.16 | 1.967 | 0.000 |

Adding f times each sum gives |F| = 159.8 electrons. The line's strength is |F|² times the number of equivalent reflections, 12, times the Lorentz and polarisation factor (1 + cos²2θ)/(sin²θ·cos θ) = 34.3. Neutrons have the same form without the factor 1 + cos²2θ.

#### Lines

From 2θ = 3.1° to 70°, 58 distinct reflections reach 1% of the strongest for X-rays or for neutrons. Reflections that overlap are listed apart.

| h k l | d (Å) | 2θ (°) | Equivalents | X-ray F (electrons) | X-ray strength (strongest = 100) | Neutron F (fm) | Neutron strength (strongest = 100) |
| --- | --- | --- | --- | --- | --- | --- | --- |
| 0 0 3 | 6.7588 | 13.09 | 2 | 157.5 | 71.2 | 21.7 | 11.8 |
| 1 0 1 | 6.2815 | 14.09 | 6 | 64.3 | 30.6 | 2.5 | 0.4 |
| 0 1 2 | 5.5350 | 16.00 | 6 | 56.6 | 18.3 | 5.7 | 1.6 |
| 1 0 4 | 4.0217 | 22.09 | 6 | 72.9 | 15.6 | 4.7 | 0.6 |
| 1 1 0 | 3.8143 | 23.30 | 6 | 106.0 | 29.5 | 27.7 | 18.6 |
| 0 1 5 | 3.4561 | 25.76 | 6 | 38.4 | 3.1 | 1.1 | 0.0 |
| 0 0 6 | 3.3794 | 26.35 | 2 | 37.0 | 0.9 | 95.2 | 58.1 |
| 1 1 3 | 3.3218 | 26.82 | 12 | 159.8 | 100.0 | 44.7 | 74.3 |
| 0 2 1 | 3.2603 | 27.33 | 6 | 75.0 | 10.6 | 18.4 | 6.0 |
| 2 0 2 | 3.1408 | 28.39 | 6 | 46.3 | 3.7 | 1.6 | 0.0 |
| 0 2 4 | 2.7675 | 32.32 | 6 | 68.2 | 6.1 | 3.9 | 0.2 |
| 1 0 7 | 2.6528 | 33.76 | 6 | 68.3 | 5.6 | 2.3 | 0.1 |
| 2 0 5 | 2.5611 | 35.01 | 6 | 36.3 | 1.5 | 0.9 | 0.0 |
| 1 1 6 | 2.5294 | 35.46 | 12 | 162.5 | 56.7 | 67.4 | 100.0 |
| 2 1 1 | 2.4783 | 36.22 | 12 | 63.7 | 8.3 | 14.9 | 4.7 |
| 1 2 2 | 2.4246 | 37.05 | 12 | 54.7 | 5.8 | 14.5 | 4.3 |
| 0 1 8 | 2.3664 | 37.99 | 6 | 43.3 | 1.7 | 18.1 | 3.2 |
| 0 0 9 | 2.2529 | 39.99 | 2 | 92.9 | 2.4 | 5.8 | 0.1 |
| 2 1 4 | 2.2400 | 40.23 | 12 | 79.4 | 10.2 | 21.6 | 8.2 |
| 3 0 0 | 2.2022 | 40.95 | 6 | 128.6 | 12.9 | 51.2 | 22.2 |
| 0 2 7 | 2.1779 | 41.43 | 6 | 115.1 | 10.1 | 51.0 | 21.6 |
| 1 2 5 | 2.1263 | 42.48 | 12 | 46.7 | 3.1 | 14.8 | 3.5 |
| 3 0 3 | 2.0938 | 43.17 | 6 | 182.4 | 23.1 | 83.3 | 53.6 |
| 0 3 3 | 2.0938 | 43.17 | 6 | 53.7 | 2.0 | 66.5 | 34.2 |
| 2 0 8 | 2.0108 | 45.05 | 6 | 1.5 | 0.0 | 25.9 | 4.8 |
| 1 1 9 | 1.9398 | 46.79 | 12 | 132.6 | 20.3 | 37.8 | 19.1 |
| 1 0 10 | 1.9384 | 46.83 | 6 | 100.9 | 5.9 | 33.8 | 7.7 |
| 2 2 0 | 1.9071 | 47.64 | 6 | 153.0 | 13.0 | 45.3 | 13.3 |
| 2 1 7 | 1.8913 | 48.07 | 12 | 61.5 | 4.1 | 6.9 | 0.6 |
| 3 0 6 | 1.8450 | 49.35 | 6 | 156.3 | 12.5 | 43.2 | 11.5 |
| 0 3 6 | 1.8450 | 49.35 | 6 | 122.0 | 7.6 | 1.1 | 0.0 |
| 2 2 3 | 1.8355 | 49.63 | 12 | 132.7 | 17.8 | 41.9 | 21.3 |
| 1 3 1 | 1.8249 | 49.94 | 12 | 48.5 | 2.3 | 18.0 | 3.9 |
| 3 1 2 | 1.8031 | 50.58 | 12 | 52.2 | 2.6 | 21.4 | 5.4 |
| 0 2 10 | 1.7280 | 52.94 | 6 | 74.7 | 2.4 | 7.3 | 0.3 |
| 1 3 4 | 1.7232 | 53.10 | 12 | 68.1 | 4.0 | 20.2 | 4.4 |
| 0 0 12 | 1.6897 | 54.24 | 2 | 174.5 | 4.2 | 127.1 | 28.3 |
| 3 1 5 | 1.6698 | 54.94 | 12 | 26.8 | 0.6 | 12.3 | 1.6 |
| 2 2 6 | 1.6609 | 55.26 | 12 | 104.7 | 8.7 | 22.4 | 5.1 |
| 2 0 11 | 1.6096 | 57.18 | 6 | 26.9 | 0.3 | 19.5 | 1.8 |
| 3 0 9 | 1.5748 | 58.57 | 6 | 93.3 | 3.0 | 4.6 | 0.1 |
| 0 3 9 | 1.5748 | 58.57 | 6 | 161.8 | 9.1 | 107.4 | 53.8 |
| 2 1 10 | 1.5740 | 58.60 | 12 | 58.6 | 2.4 | 14.1 | 1.9 |
| 4 0 4 | 1.5704 | 58.75 | 6 | 65.6 | 1.5 | 18.1 | 1.5 |
| 1 3 7 | 1.5485 | 59.66 | 12 | 71.0 | 3.4 | 18.6 | 3.1 |
| 1 1 12 | 1.5449 | 59.82 | 12 | 94.6 | 5.9 | 10.1 | 0.9 |
| 1 0 13 | 1.5180 | 60.99 | 6 | 96.8 | 3.0 | 36.9 | 6.0 |
| 3 2 1 | 1.5114 | 61.28 | 12 | 58.2 | 2.1 | 22.5 | 4.4 |
| 2 3 2 | 1.4990 | 61.85 | 12 | 30.4 | 0.6 | 13.6 | 1.6 |
| 1 2 11 | 1.4830 | 62.59 | 12 | 4.4 | 0.0 | 21.8 | 4.0 |
| 2 2 9 | 1.4556 | 63.90 | 12 | 97.0 | 5.4 | 22.6 | 4.2 |
| 3 2 4 | 1.4521 | 64.07 | 12 | 41.3 | 1.0 | 18.6 | 2.8 |
| 4 1 0 | 1.4417 | 64.59 | 12 | 99.7 | 5.6 | 6.8 | 0.4 |
| 4 0 7 | 1.4348 | 64.94 | 6 | 72.9 | 1.5 | 26.2 | 2.7 |
| 0 2 13 | 1.4104 | 66.21 | 6 | 53.0 | 0.7 | 28.5 | 3.2 |
| 4 1 3 | 1.4099 | 66.23 | 12 | 91.1 | 4.4 | 10.2 | 0.8 |
| 1 4 3 | 1.4099 | 66.23 | 12 | 135.6 | 9.7 | 71.8 | 40.1 |
| 1 3 10 | 1.3595 | 69.03 | 12 | 78.7 | 3.0 | 26.5 | 5.2 |

### Limits

As a test, six supercells were drawn from the harmonic phonons' own distribution of displacements, with zero-point motion. This is the rms force that the harmonic constants miss in them, as a share of the whole, at the first of 100, 300 and 600 K where it passes 40%. The test's supercell is smaller than the phonons', and has harmonic constants of its own. A large share need not shift an element's mean frequency much.

| T (K) | All atoms of F2 | B | O | Mg | Hg |
| --- | --- | --- | --- | --- | --- |
| 600 | 29% | 27% | 29% | 27% | 46% |

Texture, absorption, anomalous scattering and diffuse scattering are left out. Each ordering is periodic, so lines that come only from its order would be weaker, broader or absent in a disordered sample. Neutrons are strongly absorbed by natural B and Hg, and that absorption is left out. For Hg in F2 46% of the rms force isn't harmonic at 600 K, so that element's motion is rough from there. No separate long-range electric term is added to the phonons, so the splitting of longitudinal from transverse optical modes is missing at Γ and rough near it.

## Local structure and the atoms' vibrations of polymorph F2

The phonons here are calculated in the learned interatomic potential that was used for the structure search.

Total scattering and X-ray absorption fine structure see distances between atoms, blurred by vibration. Neighbours tend to move together, so the blur is less than their separate motions would give. For two atoms joined by the unit vector d, the mean square relative displacement is σ² = d·U₁·d + d·U₂·d − 2⟨(d·u₁)(d·u₂)⟩, where U is an atom's own mean square displacement and the last term is summed over all the phonons with their phases.

Polymorph F2's values are those of ordering F2-1 (R32, 36 atoms) alone. It stands for 100% of the weight at 300 K, which is its own and that of any other orderings that weren't calculated and are assigned to it. It is periodic, so disorder among the sites isn't included.

### Polymorph F2

The phonons are the learned potential's, from a supercell of 3528 atoms and a mesh of 8×8×8 wave vectors. Distances are those of its static structure, with no thermal expansion.

#### Near contacts

Each row is a set of contacts that symmetry makes equal, in the first shell of its two elements. Two elements are listed if their shortest distance is within 1.25 times the larger of their nearest-neighbour distances. A shell ends at the widest gap in their distances that begins within 1.35 times the shortest. σ² is in Å². The last column is the share of the two atoms' separate motion at 300 K that their moving together removes.

| Pair | Length (Å) | In the primitive cell | σ² at 20 K | σ² at 100 K | σ² at 200 K | σ² at 300 K | σ² at 450 K | σ² at 600 K | Correlation |
| --- | --- | --- | --- | --- | --- | --- | --- | --- | --- |
| B–O | 1.360 | 6 | 0.0021 | 0.0021 | 0.0021 | 0.0021 | 0.0022 | 0.0024 | 73% |
| B–O | 1.368 | 6 | 0.0021 | 0.0021 | 0.0021 | 0.0022 | 0.0023 | 0.0025 | 70% |
| B–O | 1.386 | 6 | 0.0022 | 0.0022 | 0.0022 | 0.0023 | 0.0024 | 0.0026 | 72% |
| B–O | 1.394 | 6 | 0.0023 | 0.0023 | 0.0023 | 0.0024 | 0.0025 | 0.0028 | 79% |
| B–O | 1.473 | 6 | 0.0028 | 0.0028 | 0.0028 | 0.0030 | 0.0033 | 0.0037 | 63% |
| B–O | 1.507 | 6 | 0.0031 | 0.0031 | 0.0032 | 0.0033 | 0.0038 | 0.0044 | 61% |
| B–O | 1.509 | 6 | 0.0032 | 0.0032 | 0.0033 | 0.0035 | 0.0041 | 0.0047 | 61% |
| Mg–O | 2.071 | 6 | 0.0037 | 0.0038 | 0.0043 | 0.0052 | 0.0068 | 0.0086 | 40% |
| Hg–O | 2.327 | 6 | 0.0031 | 0.0037 | 0.0051 | 0.0068 | 0.0096 | 0.0125 | 48% |
| Hg–O | 2.378 | 6 | 0.0040 | 0.0050 | 0.0073 | 0.0101 | 0.0144 | 0.0189 | 42% |
| Hg–O | 2.992 | 6 | 0.0043 | 0.0059 | 0.0091 | 0.0128 | 0.0184 | 0.0243 | 9% |
| Hg–O | 3.030 | 6 | 0.0048 | 0.0069 | 0.0110 | 0.0156 | 0.0227 | 0.0299 | 3% |

Where a shell is narrow, a measurement sees its thermal σ² and the static variance of its lengths added together. By kind, and split at any gap of over 0.2 Å, these are:

| Pair | Contacts in the primitive cell | Mean length (Å) | Static variance (Å²) | Thermal σ² at 20 K (Å²) | At 300 K | Range of lengths (Å) | Range of σ² at 300 K |
| --- | --- | --- | --- | --- | --- | --- | --- |
| B–O | 42 | 1.428 | 0.0037 | 0.0025 | 0.0027 | 1.360 to 1.509 | 0.0021 to 0.0035 |
| Mg–O | 6 | 2.071 | 0.0000 | 0.0037 | 0.0052 | 2.071 to 2.071 | 0.0052 to 0.0052 |
| Hg–O from 2.33 Å | 12 | 2.353 | 0.0007 | 0.0036 | 0.0085 | 2.327 to 2.378 | 0.0068 to 0.0101 |
| Hg–O from 2.99 Å | 12 | 3.011 | 0.0004 | 0.0046 | 0.0142 | 2.992 to 3.030 | 0.0128 to 0.0156 |

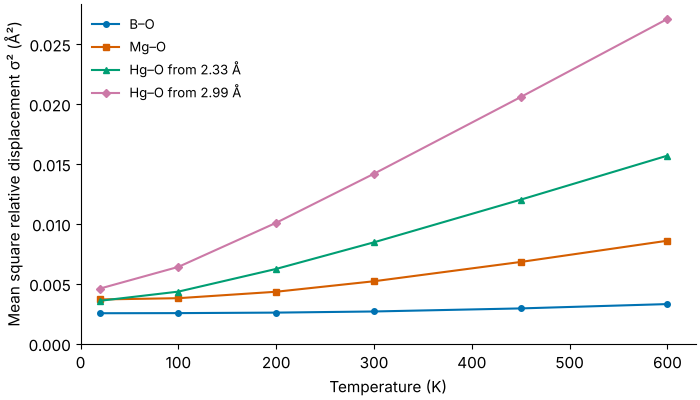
The mean σ² of each kind of near contact in F2. A stiff bond has a small value that rises slowly.

#### Pair distribution

Every pair within 13.5 Å adds a Gaussian of variance σ² at its distance. With ρᵢⱼ(r) the pairs of two elements per Å and per atom, each counted from both of its atoms, ρ the atoms per Å³ and w an element's weight, G(r) = Σ wᵢ·wⱼ·ρᵢⱼ(r)/(⟨w⟩²·r) − 4πr·ρ. Here ρ = 1/9.286. For X-rays w is taken as the atomic number, and for neutrons it is the natural element's scattering length in pymatgen's table. At 300 K, in 1/Å²:

| r (Å) | X-rays | neutrons |
| --- | --- | --- |
| 1.20 | −1.62 | −1.61 |
| 1.30 | −0.97 | 0.32 |
| 1.40 | 0.77 | 5.10 |
| 1.50 | −0.48 | 2.04 |
| 1.60 | −1.87 | −1.38 |
| 1.70 | −2.30 | −2.29 |
| 1.80 | −2.44 | −2.44 |
| 1.90 | −2.53 | −2.52 |
| 2.00 | −2.26 | −2.21 |
| 2.10 | −2.05 | −2.08 |
| 2.20 | −0.92 | −1.91 |
| 2.30 | 4.32 | 2.35 |
| 2.40 | 5.57 | 5.68 |
| 2.50 | −0.39 | 0.05 |
| 2.60 | −2.73 | −1.64 |
| 2.70 | −3.06 | −2.27 |
| 2.80 | −1.92 | −2.18 |
| 2.90 | 2.16 | 1.07 |
| 3.00 | 4.66 | 3.42 |
| 3.10 | 2.65 | 2.54 |
| 3.20 | 0.82 | 0.90 |
| 3.30 | −0.23 | −0.32 |
| 3.40 | −2.48 | −1.63 |
| 3.50 | −3.41 | −1.89 |
| 3.60 | −3.31 | −1.37 |
| 3.70 | −2.98 | −0.51 |
| 3.80 | −2.76 | −0.92 |
| 3.90 | −1.30 | −1.16 |
| 4.00 | 0.70 | 0.28 |
| 4.10 | 1.48 | 1.40 |
| 4.20 | 3.24 | 1.00 |
| 4.30 | 7.44 | 2.45 |
| 4.40 | 9.15 | 4.05 |
| 4.50 | 3.53 | 0.91 |
| 4.60 | −1.87 | −1.05 |
| 4.70 | −3.86 | −1.79 |
| 4.80 | −4.30 | −2.13 |
| 4.90 | −4.11 | −1.47 |
| 5.00 | −3.41 | −0.04 |
| 5.10 | −2.41 | 0.79 |
| 5.20 | −0.45 | 2.08 |
| 5.30 | 1.11 | 3.25 |
| 5.40 | −0.21 | 0.86 |
| 5.50 | 0.70 | −0.79 |
| 5.60 | 2.63 | −0.36 |
| 5.70 | 1.07 | −0.41 |
| 5.80 | −1.62 | −1.73 |
| 5.90 | −3.75 | −2.64 |
| 6.00 | −4.70 | −2.37 |
| 6.10 | −4.40 | −2.29 |
| 6.20 | −3.02 | −1.96 |
| 6.30 | 0.34 | 0.45 |
| 6.40 | 3.26 | 2.12 |
| 6.50 | 2.72 | 1.44 |
| 6.60 | 0.76 | 1.35 |
| 6.70 | −1.73 | −0.03 |
| 6.80 | −2.27 | −1.07 |
| 6.90 | −1.20 | −0.30 |
| 7.00 | −1.16 | 0.50 |
| 7.10 | −1.42 | 0.44 |
| 7.20 | −1.43 | −0.32 |
| 7.30 | −0.68 | −0.06 |
| 7.40 | 0.98 | 0.95 |
| 7.50 | 3.42 | 1.38 |
| 7.60 | 3.66 | 0.61 |
| 7.70 | −0.68 | −2.61 |
| 7.80 | −1.32 | −2.88 |
| 7.90 | 5.67 | 0.93 |
| 8.00 | 11.70 | 4.01 |

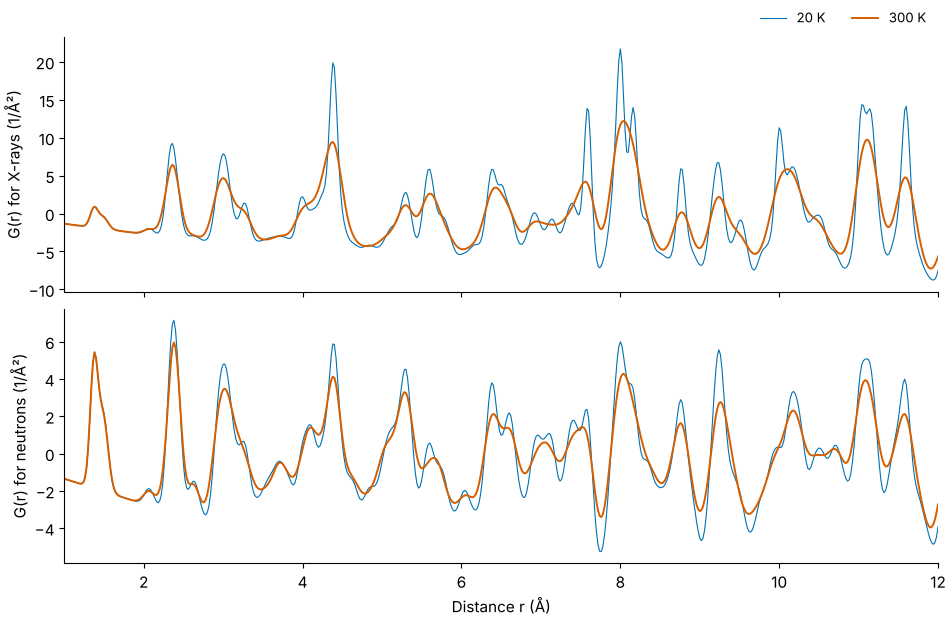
The reduced pair distribution function of F2 at 20 and 300 K, weighted for X-rays and for neutrons. The peaks' widths come from harmonic vibration alone, with no instrument's blur.

#### Kinetic energies and isotopes

An atom's kinetic energy K is half of its share of every mode's energy, and its mean force constant is its mass times its mean square angular frequency. K exceeds the classical 3kT/2 by an amount that, when hot, goes as the force constant over the mass, so among one element's sites the stiffest draws the heavy isotopes most. Modes too soft to count elsewhere are given their classical energy here. For a nominal isotope one unit heavier than the element's mean mass m, whether or not it has one, ln β = (K/kT − 3/2)/(m + 1), to first order in the mass. For the first site below at 300 K that is (83.191/25.852 − 1.5)/(10.81 + 1) = 145.47×10⁻³. Between two phases at equilibrium the difference of their 1000 ln β is the vibrational part of the fractionation, per thousand. In the heaviest elements the nucleus's size matters more.

| Element | Atoms | Nearest neighbour (Å) | K at 20 K (meV) | K at 300 K | K at 600 K | Force constant (N/m) | 1000 ln β at 300 K | At 600 K |
| --- | --- | --- | --- | --- | --- | --- | --- | --- |
| B | 6 | 1.394 | 78.351 | 83.191 | 104.584 | 508 | 145.47 | 44.26 |
| B | 6 | 1.360 | 85.750 | 91.001 | 111.105 | 655 | 171.05 | 54.94 |
| O | 6 | 1.386 | 55.576 | 65.400 | 93.209 | 428 | 60.58 | 17.81 |
| O | 6 | 1.368 | 53.423 | 64.632 | 92.998 | 427 | 58.83 | 17.57 |
| O | 6 | 1.360 | 53.722 | 65.212 | 93.503 | 444 | 60.15 | 18.14 |
| O | 3 | 1.394 | 52.608 | 65.429 | 93.911 | 460 | 60.64 | 18.61 |
| Mg | 1 | 2.071 | 31.033 | 47.324 | 82.061 | 178 | 13.06 | 3.44 |
| Hg | 2 | 2.327 | 8.591 | 39.637 | 78.001 | 144 | 0.16 | 0.04 |

### Limits

As a test, six supercells were drawn from the harmonic phonons' own distribution of displacements, with zero-point motion. This is the rms force that the harmonic constants miss in them, as a share of the whole, at the first of 100, 300 and 600 K where it passes 40%. The test's supercell is smaller than the phonons', and has harmonic constants of its own. A large share need not shift an element's mean frequency much.

| T (K) | All atoms of F2 | B | O | Mg | Hg |
| --- | --- | --- | --- | --- | --- |
| 600 | 29% | 27% | 29% | 27% | 46% |

The motion is harmonic, so the peaks are symmetric. These values have no error bar of their own. For Hg in F2 46% of the rms force isn't harmonic at 600 K, so that element's motion is rough from there. No separate long-range electric term is added to the phonons, so the splitting of longitudinal from transverse optical modes is missing at Γ and rough near it. Neutrons are strongly absorbed by natural B and Hg, and that absorption is left out.

## Optical properties of MgHg2B12O21 in polymorph F2

Values are for ordering F2-1 (R32) alone. It stands for 100% of this polymorph's weight at 300 K, which includes any orderings that have no DFT of their own.

#### Set-up

The cell has 36 atoms, and these vectors in Å, which fix the axes x, y and z and all fractional coordinates: a₁ = (-7.6003, 0.0000, 0.0000); a₂ = (3.8002, -6.5821, 0.0000); a₃ = (3.8002, 2.1940, 6.7239). The ground state is that of r²SCAN+rVV10 in VASP, at 600 eV on a 3×3×3 mesh, with 204 valence electrons.

```
       N       E                     dE             d eps       ncg     rms          rms(c)
DAV:   1    -0.395067548057E+03   -0.39507E+03   -0.67454E+00  2136   0.181E+01    0.234E+00
DAV:   2    -0.395015905788E+03    0.51642E-01   -0.26354E-01  2504   0.344E+00    0.147E+00
DAV:   3    -0.395013149835E+03    0.27560E-02   -0.94989E-02  2456   0.159E+00    0.533E-01
DAV:   4    -0.395012581674E+03    0.56816E-03   -0.11282E-02  2488   0.798E-01    0.290E-01
DAV:   5    -0.395012756768E+03   -0.17509E-03   -0.14901E-03  2272   0.198E-01    0.485E-02
DAV:   6    -0.395012768255E+03   -0.11487E-04   -0.14912E-04  2400   0.915E-02    0.378E-02
DAV:   7    -0.395012782785E+03   -0.14530E-04   -0.22529E-05  1392   0.292E-02    0.221E-02
DAV:   8    -0.395012787186E+03   -0.44011E-05   -0.72496E-06  1248   0.244E-02
   1 F= -.39501279E+03 E0= -.39501279E+03  d E =-.997820E-37
```

Its density was then held while many empty bands were found on other meshes. ε₂ is the sum of the squared dipoles of all the vertical transitions at each energy, integrated by tetrahedra, and ε₁ follows from it by the Kramers–Kronig relation. This treats electrons and holes as independent, so it has no excitons, no local fields and no transitions that need a phonon. These are the optical run's main settings.

```
ENCUT = 600
NBANDS = 209
ISMEAR = -5
SIGMA = 0.03
METAGGA = R2SCAN
LUSE_VDW = True
BPARAM = 11.95
CPARAM = 0.0093
ICHARG = 11
LOPTICS = True
OMEGAMAX = 120
NEDOS = 12001
CSHIFT = 1e-06
```

#### Convergence

On the 4×4×3 mesh VASP's real part begins with the static tensor:

```
  frequency dependent      REAL DIELECTRIC FUNCTION (independent particle, no local field effects) density-density
     E(ev)        X           Y           Z          XY          YZ          ZX
    0.000000    3.035977    3.035977    2.932818   -0.000000    0.000000    0.000000
```

On the 5×5×4 mesh VASP's real part begins with the static tensor:

```
  frequency dependent      REAL DIELECTRIC FUNCTION (independent particle, no local field effects) density-density
     E(ev)        X           Y           Z          XY          YZ          ZX
    0.000000    3.052142    3.052142    2.954118   -0.000000    0.000000    0.000000
```

| Mesh | Distinct points | Bands | Complete to (eV) | Least direct gap (eV) | ε₁(0) along x | Along y | Along z | Mean |
| --- | --- | --- | --- | --- | --- | --- | --- | --- |
| 4×4×3 | 17 | 216 | 25.8 | 3.184 | 3.036 | 3.036 | 2.933 | 3.002 |
| 5×5×4 | 33 | 224 | 26.93 | 3.184 | 3.052 | 3.052 | 2.954 | 3.019 |

A run is complete up to its top band's lowest level, measured from the valence top. VASP rounds the number of bands up to suit its processors, so two meshes can have unlike numbers. The finer mesh is the one used from here on. As a check, the static limit was also summed directly from the dipoles at the mesh's points, as ε = 1 + (8π e²/V) Σ w r²/ΔE, where r² is the squared dipole as a mean over x, y and z, with e² = 14.400 eV Å, V = 336.37 Å³ and w each point's weight with its spins. That gives 3.019, against 3.019 from VASP. Up to 23 eV, where both runs are complete, this sum is 2.851 on the coarser mesh and 2.851 on the finer. The table shows how this sum and the oscillator strengths build up with the transitions' energy.

| Up to (eV) | ε₁(0) so far | Electrons' worth of strength |
| --- | --- | --- |
| 4 | 1.013 | 0.05 |
| 5 | 1.108 | 0.53 |
| 6 | 1.202 | 1.21 |
| 7 | 1.279 | 2.01 |
| 8 | 1.402 | 3.72 |
| 9 | 1.536 | 6.08 |
| 10 | 1.698 | 9.63 |
| 11 | 1.812 | 12.69 |
| 12 | 1.918 | 16.13 |
| 14 | 2.167 | 26.42 |
| 16 | 2.390 | 38.55 |
| 18 | 2.567 | 51.03 |
| 20 | 2.716 | 64.10 |
| 22 | 2.813 | 74.50 |
| 24 | 2.881 | 83.20 |
| 26 | 2.932 | 90.93 |
| 28 | 2.971 | 97.81 |
| 30 | 2.993 | 102.36 |
| all | 3.019 | 110.89 |

A complete set of bands would give about the cell's 204 electrons, so 93 are missing, all in transitions above 26.93 eV. One electron's strength at the energy ΔE adds (4π e² ħ²/mV)/ΔE² = 4.10 eV²/ΔE² to the static permittivity. So the permittivity here is too low, by at most 93 × 4.10/26.93² = 0.53, and by less as far as those transitions lie higher.

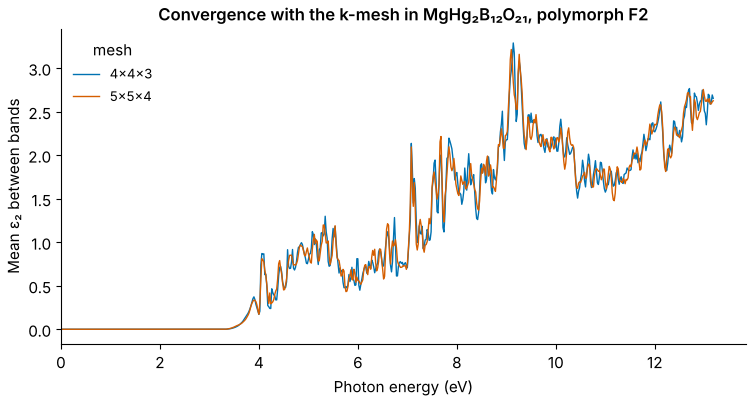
The mean ε₂ of transitions between bands on each k-mesh, as calculated, with no shift and no further smoothing.

#### The gap

The band edges were sought on the finer mesh and in a further run at the held density, at Γ and at the band edges' own points. These are VASP's levels in eV round the gap, where the edges and the least direct gap lie.

```
 k-point     1 :       0.0000    0.0000    0.0000
  band No.  band energies     occupation
    101       2.3657      2.00000
    102       2.4825      2.00000
    103       5.6670      0.00000
    104       6.5481      0.00000
```

So r²SCAN+rVV10 has the valence top at Γ and the conduction bottom at Γ, and its gap is 5.6670 − 2.4825 = 3.184 eV. The least direct gap is 3.184 eV, at Γ.

A semilocal functional tends to make gaps too narrow, so the levels were calculated again in the hybrid HSE06. A gap needs fewer k-points than a spectrum does. It was run at 500 eV on a 3×2×2 mesh, with the band edges' own points added at no weight where the mesh lacks them. r²SCAN was run first with the same settings and no rVV10, to give the starting orbitals and a gap to compare with.

```
 k-point     1 :       0.0000    0.0000    0.0000
  band No.  band energies     occupation
    101       2.3783      2.00000
    102       2.4954      2.00000
    103       5.7071      0.00000
    104       6.5675      0.00000
```

Its gap is 5.7071 − 2.4954 = 3.212 eV, and its least direct gap among these few points 3.212 eV. The hybrid then took these settings and cycles.

```
ENCUT = 500
NBANDS = 110
GGA = PE
LHFCALC = True
HFSCREEN = 0.20787
PRECFOCK = Fast
```

```
       N       E                     dE             d eps       ncg     rms          rms(c)
DAV:   1    -0.320677054082E+03   -0.32068E+03   -0.24963E+00  1940   0.846E+00    0.133E+00
DAV:   2    -0.320692316562E+03   -0.15262E-01   -0.14747E-01  2558   0.228E+00    0.138E+00
DAV:   3    -0.320682598655E+03    0.97179E-02   -0.23264E-02  2414   0.902E-01    0.962E-01
DAV:   4    -0.320679994282E+03    0.26044E-02   -0.10044E-02  2390   0.546E-01    0.715E-01
DAV:   5    -0.320679166370E+03    0.82791E-03   -0.16624E-03  1236   0.253E-01    0.530E-01
DAV:   6    -0.320678776292E+03    0.39008E-03   -0.13507E-03  1176   0.184E-01    0.411E-01
DAV:   7    -0.320678605630E+03    0.17066E-03   -0.52880E-04   938   0.179E-01
   1 F= -.32067861E+03 E0= -.32067861E+03  d E =-.172620E-13
```

These are its levels at every point that was run.

```
 k-point     1 :       0.0000    0.0000    0.0000
  band No.  band energies     occupation
    101       1.5195      2.00000
    102       1.6356      2.00000
    103       6.0891      0.00000
    104       7.0233      0.00000
 k-point     2 :       0.3333    0.0000    0.0000
  band No.  band energies     occupation
    101       1.4878      2.00000
    102       1.5493      2.00000
    103       6.5253      0.00000
    104       6.9452      0.00000
 k-point     3 :       0.0000    0.5000    0.0000
  band No.  band energies     occupation
    101       1.4863      2.00000
    102       1.5712      2.00000
    103       6.5857      0.00000
    104       6.8696      0.00000
 k-point     4 :       0.3333    0.5000    0.0000
  band No.  band energies     occupation
    101       1.4835      2.00000
    102       1.5577      2.00000
    103       6.5564      0.00000
    104       6.8908      0.00000
 k-point     5 :       0.0000    0.0000    0.5000
  band No.  band energies     occupation
    101       1.3945      2.00000
    102       1.5036      2.00000
    103       6.5524      0.00000
    104       7.0425      0.00000
 k-point     6 :       0.3333    0.0000    0.5000
  band No.  band energies     occupation
    101       1.4937      2.00000
    102       1.5526      2.00000
    103       6.5552      0.00000
    104       6.9312      0.00000
 k-point     7 :       0.0000    0.5000    0.5000
  band No.  band energies     occupation
    101       1.4864      2.00000
    102       1.4989      2.00000
    103       6.7426      0.00000
    104       6.8437      0.00000
 k-point     8 :       0.3333    0.5000    0.5000
  band No.  band energies     occupation
    101       1.4548      2.00000
    102       1.4900      2.00000
    103       6.7530      0.00000
    104       6.8407      0.00000
```

The valence top lies at Γ and the conduction bottom at Γ, so the gap is 6.0891 − 1.6356 = 4.454 eV. Among these points the least direct gap is 4.454 eV, at Γ. At the same settings the hybrid thus changes the gap by +1.242 eV. Those settings, with no rVV10, a lower cutoff and fewer points, take the gap from r²SCAN+rVV10's 3.184 to 3.212 eV, which no error bar here covers. Against the gap of the spectrum's own bands, HSE06's lies 4.4535 − 3.1845 = 1.2690 eV higher. Moving all their empty levels up by that puts their least direct gap at 3.184 + 1.269 = 4.45 eV.

For an error bar both were run again on a 2×2×2 mesh. First r²SCAN, then HSE06:

```
 k-point     1 :       0.0000    0.0000    0.0000
  band No.  band energies     occupation
    101       2.3785      2.00000
    102       2.4957      2.00000
    103       5.7070      0.00000
    104       6.5674      0.00000
```

```
 k-point     1 :       0.0000    0.0000    0.0000
  band No.  band energies     occupation
    101       1.5196      2.00000
    102       1.6357      2.00000
    103       6.0895      0.00000
    104       7.0234      0.00000
```

Here the gaps are 5.7070 − 2.4957 = 3.211 eV and 6.0895 − 1.6357 = 4.454 eV, so the hybrid's change is +1.243 eV. HSE06's gaps on the two meshes differ by |4.4535 − 4.4538| = 0.0003 eV.

Spin–orbit coupling was left out, since no p, d or f shell of arsenic or a heavier element makes up 5% of either band edge.

#### Which transitions are allowed

A transition's oscillator strength along an axis is f = ΔE |r|² / (ħ²/2m), with r the dipole between its two states, read from VASP's file WAVEDER. It is added up over degenerate levels, for one spin. ħ²/2m is 3.810 eV Å². Here and below, physical constants are CODATA's. V1 is the highest filled band and C1 the lowest empty one. Here a transition counts as allowed if f reaches 0.05 along some axis, as forbidden if it stays under 0.001, and as weak in between. These are the lowest at the points of the further run, among those from at most the 11 highest filled bands to at most the 7 lowest empty ones, with r²SCAN+rVV10's own energies.

At Γ:

| ΔE (eV) | From | To | r² along x, y, z (Å²) | f along x | f along y | f along z | Kind |
| --- | --- | --- | --- | --- | --- | --- | --- |
| 3.184 | V1 (O p 98%) | C1 (Hg s 51%, O p 24% and O s 15%) | 0.0000, 0.0000, 0.0000 | 0.0000 | 0.0000 | 0.0000 | forbidden |
| 3.301 | V2+3 (O p 90%) | C1 (Hg s 51%, O p 24% and O s 15%) | 0.0278, 0.0278, 0.0000 | 0.0241 | 0.0241 | 0.0000 | weak |
| 3.471 | V4+5 (O p 82% and Hg d 15%) | C1 (Hg s 51%, O p 24% and O s 15%) | 0.0004, 0.0004, 0.0000 | 0.0003 | 0.0003 | 0.0000 | forbidden |
| 4.066 | V1 (O p 98%) | C2 (Hg s 56% and O p 37%) | 0.0000, 0.0000, 0.0000 | 0.0000 | 0.0000 | 0.0000 | forbidden |
| 4.093 | V6+7+8 (O p 91%) | C1 (Hg s 51%, O p 24% and O s 15%) | 0.0320, 0.0320, 0.0000 | 0.0344 | 0.0344 | 0.0000 | weak |
| 4.182 | V2+3 (O p 90%) | C2 (Hg s 56% and O p 37%) | 0.0123, 0.0122, 0.0000 | 0.0135 | 0.0135 | 0.0000 | weak |
| 4.284 | V9+10 (O p 87%) | C1 (Hg s 51%, O p 24% and O s 15%) | 0.0933, 0.0933, 0.0000 | 0.1050 | 0.1050 | 0.0000 | allowed |
| 4.353 | V4+5 (O p 82% and Hg d 15%) | C2 (Hg s 56% and O p 37%) | 0.0120, 0.0120, 0.0000 | 0.0137 | 0.0137 | 0.0000 | weak |
| 4.974 | V6+7+8 (O p 91%) | C2 (Hg s 56% and O p 37%) | 0.0312, 0.0311, 0.0897 | 0.0407 | 0.0406 | 0.1171 | allowed |
| 5.165 | V9+10 (O p 87%) | C2 (Hg s 56% and O p 37%) | 0.0457, 0.0457, 0.0000 | 0.0619 | 0.0619 | 0.0000 | allowed |
| 7.064 | V1 (O p 98%) | C3 (B p 49% and O p 38%) | 0.0000, 0.0000, 0.0004 | 0.0000 | 0.0000 | 0.0007 | forbidden |
| 7.181 | V2+3 (O p 90%) | C3 (B p 49% and O p 38%) | 0.0479, 0.0479, 0.0000 | 0.0903 | 0.0902 | 0.0000 | allowed |

The lowest transition, at Γ, goes from O p 98% to Hg s 51%, O p 24% and O s 15%. It is forbidden. The lowest allowed one at the points listed lies 1.100 eV higher, at Γ.

#### The spectrum

These are rows of VASP's imaginary part, every 0.1 eV and then every 0.5, on the 5×5×4 mesh, from just under the gap, before any shift.

```
  frequency dependent IMAGINARY DIELECTRIC FUNCTION (independent particle, no local field effects) density-density
     E(ev)      X         Y         Z        XY        YZ        ZX
    2.900000    0.000000    0.000000    0.000000    0.000000    0.000000    0.000000
    3.000000    0.000000    0.000000    0.000000    0.000000    0.000000    0.000000
    3.100000    0.000000    0.000000    0.000000    0.000000    0.000000    0.000000
    3.200000    0.000002    0.000002    0.000003    0.000000   -0.000000   -0.000000
    3.300000    0.000098    0.000098    0.000167    0.000000   -0.000000   -0.000000
    3.400000    0.007248    0.007248    0.005294   -0.000000    0.000000    0.000000
    3.500000    0.026729    0.026729    0.024897   -0.000000    0.000000    0.000000
    3.600000    0.044858    0.044858    0.063520    0.000000   -0.000000   -0.000000
    3.700000    0.076660    0.076660    0.128871    0.000000   -0.000000   -0.000000
    3.800000    0.139069    0.139069    0.279963    0.000000   -0.000000   -0.000000
    3.900000    0.221238    0.221238    0.568829    0.000000   -0.000000   -0.000000
    4.000000    0.159520    0.159520    0.195400    0.000000   -0.000000   -0.000000
    4.100000    0.261763    0.261763    1.840445    0.000000   -0.000000   -0.000000
    4.200000    0.287264    0.287264    0.323547   -0.000000   -0.000000   -0.000000
    4.300000    0.298758    0.298758    0.419100    0.000000   -0.000000   -0.000000
    4.400000    0.494441    0.494441    1.243730    0.000000   -0.000000   -0.000000
    4.500000    0.388655    0.388655    0.561019    0.000000   -0.000000   -0.000000
    4.600000    0.587289    0.587289    1.160618    0.000000   -0.000000   -0.000000
    4.700000    0.635140    0.635140    0.944998    0.000000   -0.000000   -0.000000
    4.800000    0.868770    0.868770    0.873523   -0.000000   -0.000000   -0.000000
    4.900000    0.992865    0.992865    0.739279   -0.000000    0.000000    0.000000
    5.000000    0.945241    0.945241    0.702269   -0.000000    0.000000    0.000000
    5.100000    1.134877    1.134877    0.805377   -0.000000    0.000000    0.000000
    5.200000    0.927618    0.927618    0.423919   -0.000000    0.000000    0.000000
    5.300000    1.509448    1.509448    0.695667   -0.000000    0.000000    0.000000
    5.400000    1.237906    1.237906    0.624734   -0.000000    0.000000    0.000000
    5.500000    1.360932    1.360932    0.411712   -0.000000    0.000000    0.000000
    5.600000    0.941517    0.941517    0.517808   -0.000000    0.000000    0.000000
    5.700000    0.803285    0.803285    0.517190   -0.000000    0.000000    0.000000
    5.800000    0.471361    0.471361    0.512467   -0.000000   -0.000000   -0.000000
    5.900000    0.591816    0.591816    0.449916   -0.000000    0.000000    0.000000
    6.000000    0.545138    0.545138    0.563594   -0.000000   -0.000000   -0.000000
    6.100000    0.543977    0.543977    0.551271   -0.000000   -0.000000   -0.000000
    6.200000    0.615555    0.615555    0.642689   -0.000000   -0.000000   -0.000000
    6.300000    0.797369    0.797369    1.229447    0.000000   -0.000000   -0.000000
    6.400000    0.744949    0.744949    0.621044   -0.000000    0.000000    0.000000
    6.500000    0.721366    0.721366    0.617559   -0.000000    0.000000    0.000000
    6.600000    1.174601    1.174601    1.316585   -0.000000   -0.000000   -0.000000
    6.700000    0.865682    0.865682    1.341382    0.000000   -0.000000   -0.000000
    6.800000    0.563002    0.563002    1.214184    0.000000   -0.000000   -0.000000
    6.900000    0.607670    0.607670    0.918982    0.000000   -0.000000   -0.000000
    7.000000    0.651322    0.651322    0.930958    0.000000   -0.000000   -0.000000
    7.100000    1.899169    1.899169    1.124889   -0.000000    0.000000    0.000000
    7.200000    0.995098    0.995098    0.821015   -0.000000    0.000000    0.000000
    7.300000    1.163586    1.163586    1.062165   -0.000000    0.000000    0.000000
    7.400000    0.902189    0.902189    1.173627    0.000000   -0.000000   -0.000000
    7.500000    1.647845    1.647845    1.737520   -0.000000   -0.000000   -0.000000
    7.600000    1.018953    1.018953    2.343503    0.000000   -0.000000   -0.000000
    7.700000    1.157991    1.157991    2.915103    0.000000   -0.000000   -0.000000
    7.800000    1.297627    1.297627    2.788821    0.000000   -0.000000   -0.000000
    7.900000    1.535806    1.535806    2.387307    0.000000   -0.000000   -0.000000
    8.000000    1.515862    1.515862    1.755065   -0.000000   -0.000000   -0.000000
    8.100000    1.402489    1.402489    2.362238    0.000000   -0.000000   -0.000000
    8.200000    1.339546    1.339546    2.211110    0.000000   -0.000000   -0.000000
    8.300000    1.561047    1.561047    2.092631    0.000000   -0.000000   -0.000000
    8.400000    1.198345    1.198345    1.923889    0.000000   -0.000000   -0.000000
    8.500000    1.958958    1.958958    1.594087   -0.000000    0.000000    0.000000
    8.600000    2.103947    2.103947    1.431170   -0.000000    0.000000    0.000000
    8.700000    1.819774    1.819774    1.819821   -0.000000   -0.000000   -0.000000
    8.800000    1.712386    1.712386    1.767662   -0.000000   -0.000000   -0.000000
    8.900000    2.281144    2.281144    2.387518   -0.000000   -0.000000   -0.000000
    9.000000    2.517501    2.517501    1.690306   -0.000000    0.000000    0.000000
    9.100000    3.597438    3.597438    2.530433   -0.000000    0.000000    0.000000
    9.200000    2.640071    2.640071    2.265348   -0.000000    0.000000    0.000000
    9.300000    2.980533    2.980533    2.676139   -0.000000    0.000000    0.000000
    9.400000    2.215645    2.215645    1.672342   -0.000000    0.000000    0.000000
    9.500000    2.208660    2.208660    2.079356   -0.000000    0.000000    0.000000
    9.600000    2.560867    2.560867    2.398430   -0.000000    0.000000    0.000000
    9.700000    2.132160    2.132160    1.913049   -0.000000    0.000000    0.000000
    9.800000    2.278961    2.278961    1.967995   -0.000000    0.000000    0.000000
    9.900000    2.095386    2.095386    2.416358   -0.000000   -0.000000   -0.000000
   10.000000    2.122402    2.122402    2.108672   -0.000000    0.000000    0.000000
   10.100000    2.283641    2.283641    2.418909   -0.000000   -0.000000   -0.000000
   10.200000    1.903203    1.903203    1.888458   -0.000000    0.000000    0.000000
   10.300000    2.080172    2.080172    2.221168   -0.000000   -0.000000   -0.000000
   10.400000    1.723509    1.723509    1.678019   -0.000000    0.000000    0.000000
   10.500000    1.620720    1.620720    1.834487   -0.000000   -0.000000   -0.000000
   10.600000    1.567473    1.567473    1.991180    0.000000   -0.000000   -0.000000
   10.700000    1.690658    1.690658    1.979901    0.000000   -0.000000   -0.000000
   10.800000    1.843510    1.843510    1.761459   -0.000000    0.000000    0.000000
   10.900000    1.680053    1.680053    1.954219    0.000000   -0.000000   -0.000000
   11.000000    1.487868    1.487868    2.073357    0.000000   -0.000000   -0.000000
   11.100000    1.660755    1.660755    2.186482    0.000000   -0.000000   -0.000000
   11.200000    1.390989    1.390989    1.875840    0.000000   -0.000000   -0.000000
   11.300000    1.357035    1.357035    2.381433    0.000000   -0.000000   -0.000000
   11.400000    1.291976    1.291976    2.419115    0.000000   -0.000000   -0.000000
   11.500000    1.633297    1.633297    2.405746    0.000000   -0.000000   -0.000000
   11.600000    1.840326    1.840326    2.330917    0.000000   -0.000000   -0.000000
   11.700000    1.640767    1.640767    2.187276    0.000000   -0.000000   -0.000000
   11.800000    1.979216    1.979216    2.603500    0.000000   -0.000000   -0.000000
   11.900000    2.259340    2.259340    2.555544   -0.000000   -0.000000   -0.000000
   12.000000    2.255589    2.255589    2.541281   -0.000000   -0.000000   -0.000000
   12.100000    2.533550    2.533550    2.692820   -0.000000   -0.000000   -0.000000
   12.200000    1.973595    1.973595    1.599093   -0.000000    0.000000    0.000000
   12.300000    2.095641    2.095641    1.765737   -0.000000    0.000000    0.000000
   12.400000    2.556849    2.556849    1.899294   -0.000000    0.000000    0.000000
   12.500000    2.380971    2.380971    1.818705   -0.000000    0.000000    0.000000
   12.600000    2.760969    2.760969    2.156188   -0.000000    0.000000    0.000000
   12.700000    2.784531    2.784531    2.398959   -0.000000    0.000000    0.000000
   12.800000    2.654860    2.654860    2.567828   -0.000000    0.000000    0.000000
   12.900000    2.631490    2.631490    2.200791   -0.000000    0.000000    0.000000
   13.000000    2.843649    2.843649    2.342895   -0.000000    0.000000    0.000000
   13.100000    2.882662    2.882662    2.215577   -0.000000    0.000000    0.000000
   13.500000    3.256013    3.256013    2.354504   -0.000000    0.000000    0.000000
   14.000000    2.665869    2.665869    1.971573   -0.000000    0.000000    0.000000
   14.500000    3.105659    3.105659    2.549283   -0.000000    0.000000    0.000000
   15.000000    2.657330    2.657330    2.078188   -0.000000    0.000000    0.000000
   15.500000    2.524612    2.524612    1.907784   -0.000000    0.000000    0.000000
   16.000000    2.611339    2.611339    1.843805   -0.000000    0.000000    0.000000
   16.500000    2.551911    2.551911    2.298763   -0.000000    0.000000    0.000000
   17.000000    2.602769    2.602769    1.729148   -0.000000    0.000000    0.000000
   17.500000    2.867930    2.867930    1.849006   -0.000000    0.000000    0.000000
   18.000000    2.582193    2.582193    1.551616   -0.000000    0.000000    0.000000
   18.500000    2.695103    2.695103    1.788348   -0.000000    0.000000    0.000000
   19.000000    2.507739    2.507739    1.833124   -0.000000    0.000000    0.000000
   19.500000    2.274968    2.274968    1.598920   -0.000000    0.000000    0.000000
   20.000000    2.166150    2.166150    1.578802   -0.000000    0.000000    0.000000
   20.500000    1.900811    1.900811    1.636964   -0.000000    0.000000    0.000000
   21.000000    1.844594    1.844594    1.427083   -0.000000    0.000000    0.000000
   21.500000    1.406084    1.406084    1.285584   -0.000000    0.000000    0.000000
   22.000000    1.476433    1.476433    1.388421   -0.000000    0.000000    0.000000
   22.500000    1.363896    1.363896    1.276783   -0.000000    0.000000    0.000000
   23.000000    1.316250    1.316250    1.202007   -0.000000    0.000000    0.000000
   23.500000    1.027059    1.027059    1.043577   -0.000000   -0.000000   -0.000000
```

Every transition under 30 eV was moved up by the 1.269 eV that brings the gap to HSE06's, with its dipole kept, and ε₁ was found again. That takes the mean static permittivity from 3.02 to 2.81, with principal values from 2.75 to 2.85.

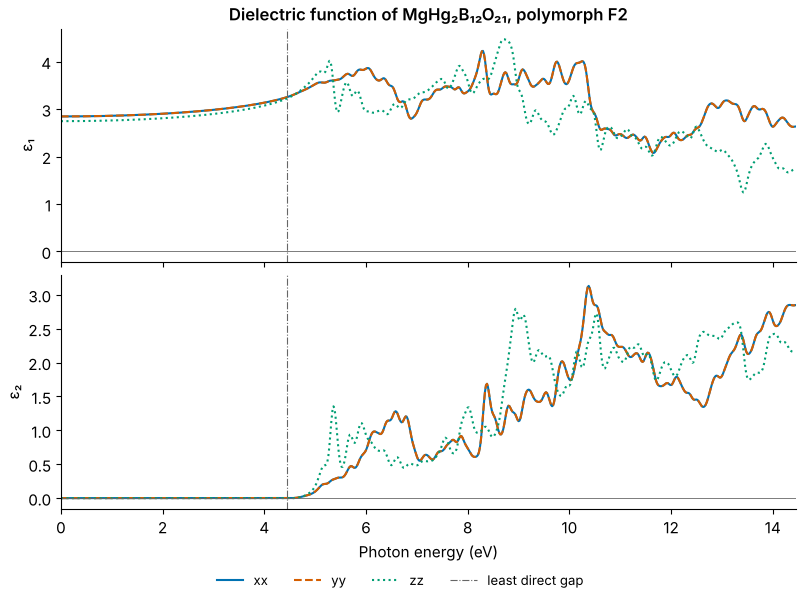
The real (top) and imaginary (bottom) diagonal parts of the dielectric tensor from independent transitions in r²SCAN+rVV10, moved up by 1.27 eV to HSE06's gap, smoothed by 0.05 eV.

The table gives the tensor that results, in the axes above, each value as a mean over 0.02 eV. The complex index is n + ik = √ε, the absorption coefficient is α = 4πk/λ, and the reflectance face on is |(√ε − 1)/(√ε + 1)|². In the table n, k and α are those of the mean of the tensor's diagonal, and R is the mean over its three principal polarisations.

| Energy (eV) | ε₁ xx | ε₁ yy | ε₁ zz | ε₂ xx | ε₂ yy | ε₂ zz | n | k | α (1/µm) | R (%) |
| --- | --- | --- | --- | --- | --- | --- | --- | --- | --- | --- |
| 0.0 | 2.85 | 2.85 | 2.75 | 0.00 | 0.00 | 0.00 | 1.677 | 0.000 | 0.00 | 6.4 |
| 0.5 | 2.85 | 2.85 | 2.75 | 0.00 | 0.00 | 0.00 | 1.678 | 0.000 | 0.00 | 6.4 |
| 1.0 | 2.86 | 2.86 | 2.76 | 0.00 | 0.00 | 0.00 | 1.681 | 0.000 | 0.00 | 6.5 |
| 1.5 | 2.88 | 2.88 | 2.78 | 0.00 | 0.00 | 0.00 | 1.686 | 0.000 | 0.00 | 6.5 |
| 2.0 | 2.90 | 2.90 | 2.81 | 0.00 | 0.00 | 0.00 | 1.694 | 0.000 | 0.00 | 6.6 |
| 2.5 | 2.94 | 2.94 | 2.85 | 0.00 | 0.00 | 0.00 | 1.705 | 0.000 | 0.00 | 6.8 |
| 3.0 | 2.98 | 2.98 | 2.90 | 0.00 | 0.00 | 0.00 | 1.719 | 0.000 | 0.00 | 7.0 |
| 3.5 | 3.05 | 3.05 | 2.97 | 0.00 | 0.00 | 0.00 | 1.738 | 0.000 | 0.00 | 7.3 |
| 3.6 | 3.06 | 3.06 | 2.99 | 0.00 | 0.00 | 0.00 | 1.743 | 0.000 | 0.00 | 7.3 |
| 3.7 | 3.08 | 3.08 | 3.01 | 0.00 | 0.00 | 0.00 | 1.748 | 0.000 | 0.00 | 7.4 |
| 3.8 | 3.10 | 3.10 | 3.03 | 0.00 | 0.00 | 0.00 | 1.753 | 0.000 | 0.00 | 7.5 |
| 3.9 | 3.11 | 3.11 | 3.05 | 0.00 | 0.00 | 0.00 | 1.759 | 0.000 | 0.00 | 7.6 |
| 4.0 | 3.13 | 3.13 | 3.07 | 0.00 | 0.00 | 0.00 | 1.765 | 0.000 | 0.00 | 7.7 |
| 4.1 | 3.16 | 3.16 | 3.10 | 0.00 | 0.00 | 0.00 | 1.771 | 0.000 | 0.00 | 7.7 |
| 4.2 | 3.18 | 3.18 | 3.13 | 0.00 | 0.00 | 0.00 | 1.779 | 0.000 | 0.00 | 7.9 |
| 4.3 | 3.21 | 3.21 | 3.16 | 0.00 | 0.00 | 0.00 | 1.787 | 0.000 | 0.00 | 8.0 |
| 4.4 | 3.24 | 3.24 | 3.20 | 0.00 | 0.00 | 0.00 | 1.796 | 0.000 | 0.00 | 8.1 |
| 4.5 | 3.27 | 3.27 | 3.25 | 0.00 | 0.00 | 0.00 | 1.806 | 0.000 | 0.00 | 8.3 |
| 4.6 | 3.31 | 3.31 | 3.31 | 0.00 | 0.00 | 0.00 | 1.819 | 0.000 | 0.01 | 8.4 |
| 4.7 | 3.36 | 3.36 | 3.38 | 0.01 | 0.01 | 0.01 | 1.835 | 0.003 | 0.15 | 8.7 |
| 4.8 | 3.41 | 3.41 | 3.47 | 0.03 | 0.03 | 0.04 | 1.852 | 0.009 | 0.46 | 8.9 |
| 4.9 | 3.46 | 3.46 | 3.57 | 0.05 | 0.05 | 0.08 | 1.870 | 0.016 | 0.81 | 9.2 |
| 5.0 | 3.53 | 3.53 | 3.70 | 0.09 | 0.09 | 0.16 | 1.894 | 0.030 | 1.53 | 9.5 |
| 5.1 | 3.58 | 3.58 | 3.84 | 0.18 | 0.18 | 0.38 | 1.916 | 0.065 | 3.34 | 9.9 |
| 5.2 | 3.54 | 3.54 | 3.67 | 0.22 | 0.22 | 0.54 | 1.895 | 0.086 | 4.51 | 9.7 |
| 5.3 | 3.64 | 3.64 | 4.59 | 0.30 | 0.30 | 0.75 | 1.992 | 0.113 | 6.09 | 11.1 |
| 5.4 | 3.62 | 3.62 | 2.78 | 0.28 | 0.28 | 1.37 | 1.837 | 0.176 | 9.62 | 9.5 |
| 5.5 | 3.60 | 3.60 | 3.14 | 0.32 | 0.32 | 0.40 | 1.858 | 0.094 | 5.23 | 9.1 |
| 5.6 | 3.73 | 3.73 | 3.63 | 0.35 | 0.35 | 0.56 | 1.926 | 0.109 | 6.20 | 10.2 |
| 5.7 | 3.69 | 3.69 | 3.18 | 0.55 | 0.55 | 1.11 | 1.887 | 0.196 | 11.32 | 10.0 |
| 5.8 | 3.76 | 3.76 | 3.48 | 0.38 | 0.38 | 0.71 | 1.920 | 0.127 | 7.45 | 10.1 |
| 5.9 | 3.82 | 3.82 | 3.21 | 0.66 | 0.66 | 1.22 | 1.915 | 0.222 | 13.27 | 10.5 |
| 6.0 | 3.85 | 3.85 | 2.92 | 0.67 | 0.67 | 0.88 | 1.892 | 0.195 | 11.88 | 9.9 |
| 6.1 | 3.84 | 3.84 | 2.93 | 1.00 | 1.00 | 0.88 | 1.898 | 0.253 | 15.62 | 10.3 |
| 6.2 | 3.62 | 3.62 | 2.95 | 0.94 | 0.94 | 0.65 | 1.857 | 0.228 | 14.34 | 9.5 |
| 6.3 | 3.57 | 3.57 | 2.96 | 0.88 | 0.88 | 0.63 | 1.846 | 0.215 | 13.75 | 9.3 |
| 6.4 | 3.61 | 3.61 | 2.80 | 1.21 | 1.21 | 0.67 | 1.848 | 0.279 | 18.10 | 9.7 |
| 6.5 | 3.57 | 3.57 | 3.04 | 1.06 | 1.06 | 0.40 | 1.855 | 0.225 | 14.85 | 9.6 |
| 6.6 | 3.16 | 3.16 | 3.08 | 1.38 | 1.38 | 0.68 | 1.798 | 0.318 | 21.28 | 9.4 |
| 6.7 | 3.10 | 3.10 | 2.95 | 0.96 | 0.96 | 0.44 | 1.761 | 0.223 | 15.16 | 8.3 |
| 6.8 | 2.99 | 2.99 | 3.24 | 1.47 | 1.47 | 0.52 | 1.782 | 0.323 | 22.27 | 9.4 |
| 6.9 | 2.75 | 2.75 | 3.19 | 0.86 | 0.86 | 0.53 | 1.717 | 0.218 | 15.28 | 7.6 |
| 7.0 | 2.80 | 2.80 | 3.26 | 0.63 | 0.63 | 0.47 | 1.727 | 0.166 | 11.79 | 7.5 |
| 7.1 | 3.25 | 3.25 | 3.37 | 0.61 | 0.61 | 0.60 | 1.821 | 0.165 | 11.91 | 8.8 |
| 7.2 | 3.19 | 3.19 | 3.35 | 0.70 | 0.70 | 0.60 | 1.810 | 0.185 | 13.46 | 8.7 |
| 7.3 | 3.26 | 3.26 | 3.45 | 0.54 | 0.54 | 0.55 | 1.830 | 0.148 | 10.98 | 8.8 |
| 7.4 | 3.47 | 3.47 | 3.59 | 0.73 | 0.73 | 0.66 | 1.883 | 0.189 | 14.17 | 9.8 |
| 7.5 | 3.42 | 3.42 | 3.70 | 0.70 | 0.70 | 0.76 | 1.883 | 0.191 | 14.52 | 9.8 |
| 7.6 | 3.47 | 3.47 | 3.33 | 0.89 | 0.89 | 0.89 | 1.866 | 0.238 | 18.33 | 9.7 |
| 7.7 | 3.56 | 3.56 | 3.58 | 0.96 | 0.96 | 0.65 | 1.901 | 0.226 | 17.63 | 10.2 |
| 7.8 | 3.52 | 3.52 | 3.93 | 0.60 | 0.60 | 0.57 | 1.919 | 0.155 | 12.25 | 10.2 |
| 7.9 | 3.12 | 3.12 | 3.65 | 0.92 | 0.92 | 1.21 | 1.837 | 0.276 | 22.12 | 9.5 |
| 8.0 | 3.36 | 3.36 | 3.69 | 0.75 | 0.75 | 1.40 | 1.880 | 0.257 | 20.82 | 10.1 |
| 8.1 | 3.55 | 3.55 | 3.24 | 0.59 | 0.59 | 1.04 | 1.867 | 0.198 | 16.23 | 9.6 |
| 8.2 | 3.80 | 3.80 | 3.54 | 0.61 | 0.61 | 0.97 | 1.936 | 0.189 | 15.67 | 10.6 |
| 8.3 | 4.56 | 4.56 | 3.69 | 1.03 | 1.03 | 1.02 | 2.082 | 0.247 | 20.81 | 12.9 |
| 8.4 | 3.39 | 3.39 | 3.59 | 1.81 | 1.81 | 1.06 | 1.904 | 0.410 | 34.94 | 11.6 |
| 8.5 | 3.56 | 3.56 | 3.90 | 1.24 | 1.24 | 0.82 | 1.937 | 0.283 | 24.36 | 11.1 |
| 8.6 | 3.28 | 3.28 | 4.20 | 0.84 | 0.84 | 1.04 | 1.908 | 0.238 | 20.73 | 10.3 |
| 8.7 | 3.71 | 3.71 | 4.61 | 0.93 | 0.93 | 1.77 | 2.024 | 0.299 | 26.39 | 12.3 |
| 8.8 | 3.55 | 3.55 | 4.57 | 1.62 | 1.62 | 2.11 | 2.021 | 0.441 | 39.33 | 13.2 |
| 8.9 | 3.71 | 3.71 | 4.37 | 1.16 | 1.16 | 2.53 | 2.023 | 0.400 | 36.10 | 13.0 |
| 9.0 | 3.56 | 3.56 | 3.21 | 0.82 | 0.82 | 2.19 | 1.886 | 0.339 | 30.96 | 11.1 |
| 9.1 | 3.92 | 3.92 | 3.13 | 1.54 | 1.54 | 3.02 | 1.979 | 0.513 | 47.35 | 13.9 |
| 9.2 | 3.66 | 3.66 | 2.66 | 1.71 | 1.71 | 2.33 | 1.892 | 0.506 | 47.18 | 12.5 |
| 9.3 | 3.44 | 3.44 | 3.05 | 1.41 | 1.41 | 1.81 | 1.865 | 0.415 | 39.07 | 11.1 |
| 9.4 | 3.57 | 3.57 | 2.81 | 1.41 | 1.41 | 2.20 | 1.876 | 0.447 | 42.62 | 11.7 |
| 9.5 | 3.77 | 3.77 | 2.71 | 1.51 | 1.51 | 2.00 | 1.900 | 0.441 | 42.47 | 11.9 |
| 9.6 | 3.42 | 3.42 | 2.67 | 1.45 | 1.45 | 2.17 | 1.839 | 0.460 | 44.80 | 11.3 |
| 9.7 | 3.93 | 3.93 | 2.38 | 1.22 | 1.22 | 1.69 | 1.883 | 0.366 | 35.93 | 11.1 |
| 9.8 | 3.93 | 3.93 | 2.68 | 2.01 | 2.01 | 1.53 | 1.934 | 0.478 | 47.52 | 12.4 |
| 9.9 | 3.41 | 3.41 | 3.08 | 2.02 | 2.02 | 1.56 | 1.882 | 0.495 | 49.68 | 12.0 |
| 10.0 | 3.59 | 3.59 | 2.93 | 1.67 | 1.67 | 1.56 | 1.885 | 0.433 | 43.92 | 11.4 |
| 10.1 | 4.02 | 4.02 | 3.44 | 1.91 | 1.91 | 2.23 | 2.020 | 0.500 | 51.18 | 13.8 |
| 10.2 | 3.89 | 3.89 | 2.66 | 2.21 | 2.21 | 2.00 | 1.945 | 0.549 | 56.79 | 13.4 |
| 10.3 | 4.11 | 4.11 | 3.34 | 2.69 | 2.69 | 1.87 | 2.049 | 0.589 | 61.51 | 14.9 |
| 10.4 | 2.95 | 2.95 | 2.87 | 3.20 | 3.20 | 2.40 | 1.880 | 0.781 | 82.35 | 15.5 |
| 10.5 | 3.09 | 3.09 | 3.29 | 2.76 | 2.76 | 2.76 | 1.918 | 0.721 | 76.68 | 15.1 |
| 10.6 | 2.39 | 2.39 | 1.86 | 2.73 | 2.73 | 2.20 | 1.672 | 0.764 | 82.04 | 13.4 |
| 10.7 | 2.73 | 2.73 | 2.63 | 2.61 | 2.61 | 1.84 | 1.770 | 0.665 | 72.12 | 12.8 |
| 10.8 | 2.70 | 2.70 | 2.64 | 2.40 | 2.40 | 2.08 | 1.762 | 0.651 | 71.21 | 12.5 |
| 10.9 | 2.34 | 2.34 | 2.36 | 2.26 | 2.26 | 2.34 | 1.677 | 0.683 | 75.40 | 12.1 |
| 11.0 | 2.50 | 2.50 | 2.46 | 2.27 | 2.27 | 2.11 | 1.706 | 0.649 | 72.41 | 11.9 |
| 11.1 | 2.35 | 2.35 | 2.56 | 2.26 | 2.26 | 1.94 | 1.682 | 0.641 | 72.14 | 11.6 |
| 11.2 | 2.41 | 2.41 | 2.40 | 2.06 | 2.06 | 2.34 | 1.679 | 0.643 | 72.94 | 11.5 |
| 11.3 | 2.43 | 2.43 | 2.44 | 2.19 | 2.19 | 2.23 | 1.691 | 0.651 | 74.52 | 11.8 |
| 11.4 | 2.19 | 2.19 | 2.09 | 2.06 | 2.06 | 2.35 | 1.613 | 0.669 | 77.25 | 11.3 |
| 11.5 | 2.58 | 2.58 | 2.38 | 2.21 | 2.21 | 2.08 | 1.707 | 0.634 | 73.93 | 11.7 |
| 11.6 | 2.18 | 2.18 | 1.99 | 2.13 | 2.13 | 2.10 | 1.598 | 0.662 | 77.89 | 11.1 |
| 11.7 | 2.13 | 2.13 | 2.22 | 1.65 | 1.65 | 1.57 | 1.558 | 0.521 | 61.75 | 8.6 |
| 11.8 | 2.34 | 2.34 | 2.47 | 1.67 | 1.67 | 1.89 | 1.634 | 0.533 | 63.71 | 9.5 |
| 11.9 | 2.51 | 2.51 | 2.33 | 1.71 | 1.71 | 1.99 | 1.657 | 0.544 | 65.65 | 9.9 |
| 12.0 | 2.41 | 2.41 | 2.19 | 1.54 | 1.54 | 1.86 | 1.611 | 0.510 | 62.07 | 9.0 |
| 12.1 | 2.45 | 2.45 | 2.40 | 1.90 | 1.90 | 1.71 | 1.656 | 0.556 | 68.16 | 10.0 |
| 12.2 | 2.38 | 2.38 | 2.57 | 1.62 | 1.62 | 1.97 | 1.649 | 0.527 | 65.13 | 9.6 |
| 12.3 | 2.48 | 2.48 | 2.49 | 1.44 | 1.44 | 2.04 | 1.653 | 0.497 | 61.92 | 9.3 |
| 12.4 | 2.35 | 2.35 | 2.21 | 1.49 | 1.49 | 1.97 | 1.603 | 0.515 | 64.74 | 9.0 |
| 12.5 | 2.65 | 2.65 | 2.81 | 1.56 | 1.56 | 2.33 | 1.726 | 0.527 | 66.76 | 10.5 |
| 12.6 | 2.70 | 2.70 | 2.46 | 1.32 | 1.32 | 2.43 | 1.693 | 0.500 | 63.79 | 10.0 |
| 12.7 | 3.02 | 3.02 | 2.20 | 1.36 | 1.36 | 2.44 | 1.731 | 0.496 | 63.90 | 10.7 |
| 12.8 | 3.15 | 3.15 | 2.18 | 1.67 | 1.67 | 2.38 | 1.765 | 0.540 | 70.00 | 11.4 |
| 12.9 | 3.02 | 3.02 | 2.12 | 1.88 | 1.88 | 2.43 | 1.750 | 0.590 | 77.08 | 11.8 |
| 13.0 | 3.20 | 3.20 | 2.25 | 1.73 | 1.73 | 2.34 | 1.781 | 0.542 | 71.41 | 11.6 |
| 13.1 | 3.17 | 3.17 | 2.04 | 1.97 | 1.97 | 2.46 | 1.776 | 0.600 | 79.63 | 12.3 |
| 13.2 | 3.03 | 3.03 | 1.95 | 2.14 | 2.14 | 2.54 | 1.757 | 0.647 | 86.62 | 12.7 |
| 13.3 | 3.12 | 3.12 | 1.72 | 2.26 | 2.26 | 2.55 | 1.761 | 0.669 | 90.18 | 13.2 |
| 13.4 | 2.76 | 2.76 | 1.13 | 2.57 | 2.57 | 2.47 | 1.671 | 0.758 | 102.93 | 14.0 |
| 13.5 | 2.93 | 2.93 | 1.60 | 2.01 | 2.01 | 1.61 | 1.675 | 0.561 | 76.79 | 10.5 |
| 13.6 | 3.08 | 3.08 | 1.84 | 2.10 | 2.10 | 1.74 | 1.731 | 0.573 | 78.94 | 11.2 |
| 13.7 | 2.93 | 2.93 | 1.91 | 2.47 | 2.47 | 1.85 | 1.737 | 0.651 | 90.40 | 12.2 |
| 13.8 | 3.05 | 3.05 | 2.15 | 2.51 | 2.51 | 1.81 | 1.777 | 0.641 | 89.62 | 12.4 |
| 13.9 | 2.86 | 2.86 | 2.32 | 2.76 | 2.76 | 2.33 | 1.793 | 0.730 | 102.88 | 13.9 |
| 14.0 | 2.44 | 2.44 | 1.87 | 2.62 | 2.62 | 2.39 | 1.680 | 0.756 | 107.21 | 13.4 |
| 14.1 | 2.67 | 2.67 | 1.65 | 2.56 | 2.56 | 2.41 | 1.696 | 0.740 | 105.76 | 13.4 |
| 14.2 | 2.87 | 2.87 | 1.86 | 2.68 | 2.68 | 2.28 | 1.749 | 0.728 | 104.78 | 13.6 |
| 14.3 | 2.69 | 2.69 | 1.61 | 2.84 | 2.84 | 2.19 | 1.708 | 0.767 | 111.18 | 13.8 |
| 14.4 | 2.60 | 2.60 | 1.72 | 2.80 | 2.80 | 2.16 | 1.700 | 0.762 | 111.18 | 13.6 |
| 14.5 | 2.60 | 2.60 | 1.72 | 2.93 | 2.93 | 2.20 | 1.709 | 0.786 | 115.48 | 14.1 |
| 15.0 | 1.87 | 1.87 | 1.77 | 3.11 | 3.11 | 1.84 | 1.596 | 0.842 | 127.97 | 14.2 |
| 15.5 | 1.95 | 1.95 | 2.37 | 2.73 | 2.73 | 3.17 | 1.681 | 0.856 | 134.48 | 15.1 |
| 16.0 | 1.69 | 1.69 | 1.04 | 3.34 | 3.34 | 2.61 | 1.566 | 0.990 | 160.49 | 17.3 |
| 16.5 | 1.08 | 1.08 | 0.42 | 2.54 | 2.54 | 2.10 | 1.305 | 0.917 | 153.42 | 15.5 |
| 17.0 | 1.44 | 1.44 | 0.82 | 2.54 | 2.54 | 1.83 | 1.386 | 0.830 | 143.00 | 13.3 |
| 17.5 | 1.21 | 1.21 | 1.01 | 2.64 | 2.64 | 2.13 | 1.390 | 0.889 | 157.60 | 14.5 |
| 18.0 | 1.02 | 1.02 | 0.67 | 2.60 | 2.60 | 2.07 | 1.320 | 0.917 | 167.35 | 15.2 |
| 18.5 | 0.88 | 0.88 | 0.79 | 2.62 | 2.62 | 1.91 | 1.300 | 0.918 | 172.11 | 15.1 |
| 19.0 | 0.77 | 0.77 | 0.74 | 2.59 | 2.59 | 1.54 | 1.248 | 0.896 | 172.50 | 14.6 |
| 19.5 | 0.58 | 0.58 | 0.92 | 2.63 | 2.63 | 1.87 | 1.258 | 0.944 | 186.67 | 15.9 |
| 20.0 | 0.30 | 0.30 | 0.62 | 2.46 | 2.46 | 1.70 | 1.152 | 0.959 | 194.34 | 16.8 |
| 20.5 | 0.24 | 0.24 | 0.68 | 2.27 | 2.27 | 1.76 | 1.123 | 0.937 | 194.59 | 16.6 |
| 21.0 | -0.07 | -0.07 | 0.23 | 2.32 | 2.32 | 1.76 | 1.038 | 1.026 | 218.33 | 20.1 |
| 21.5 | -0.24 | -0.24 | 0.38 | 1.97 | 1.97 | 1.50 | 0.943 | 0.961 | 209.43 | 19.7 |
| 22.0 | -0.13 | -0.13 | 0.26 | 1.64 | 1.64 | 1.50 | 0.893 | 0.894 | 199.28 | 18.6 |
| 22.5 | -0.20 | -0.20 | 0.31 | 1.65 | 1.65 | 1.40 | 0.877 | 0.893 | 203.64 | 18.9 |
| 23.0 | -0.10 | -0.10 | 0.39 | 1.37 | 1.37 | 1.33 | 0.844 | 0.804 | 187.52 | 16.9 |
| 23.5 | 0.00 | 0.00 | 0.27 | 1.36 | 1.36 | 1.25 | 0.842 | 0.786 | 187.22 | 16.1 |
| 24.0 | -0.12 | -0.12 | 0.27 | 1.46 | 1.46 | 1.11 | 0.824 | 0.816 | 198.58 | 17.4 |
| 24.5 | -0.19 | -0.19 | 0.16 | 1.21 | 1.21 | 1.09 | 0.741 | 0.789 | 195.92 | 18.9 |
| 25.0 | -0.07 | -0.07 | 0.29 | 1.02 | 1.02 | 1.01 | 0.730 | 0.696 | 176.39 | 16.3 |

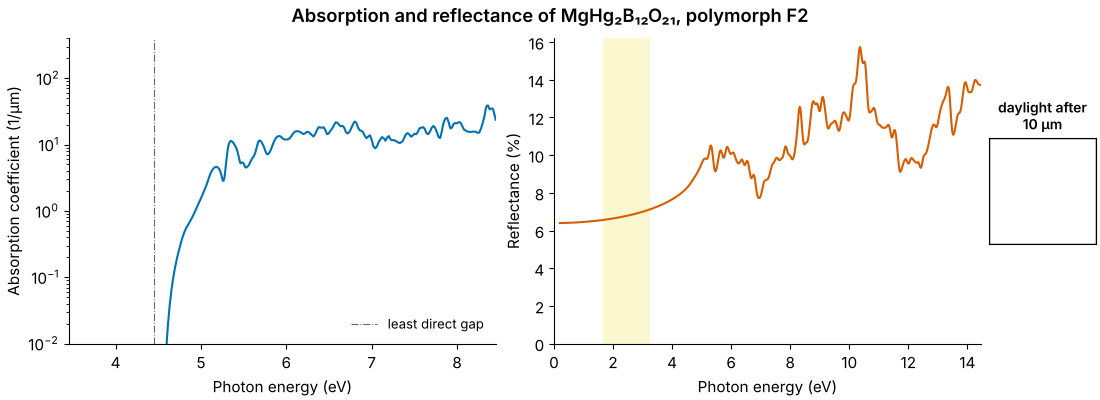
The absorption coefficient of the mean permittivity (left), and the reflectance face on as a mean over polarisations, smoothed by 0.05 eV (middle), moved up by 1.27 eV to HSE06's gap. Yellow marks the visible range. The square is the colour of daylight after 10 µm of the crystal, with no loss to reflection.

Daylight that has passed 10 µm of the crystal has the CIELAB coordinates L* 100, a* 0, b* 0, which is colourless. With no shift it has L* 100, a* 0, b* 0, which is colourless. Daylight and the eye are the CIE's standards, D65 and the observer of 1931. Excitons, which are left out, absorb below the gap, and so could colour it.

These are the most prominent peaks of the mean ε₂ between bands below 14 eV, after smoothing by 0.1 eV. The shares are those of the transitions within 0.25 eV of each, by the shells on which they start and end.

| Energy (eV) | ε₂ | Largest shares |
| --- | --- | --- |
| 6.58 | 0.99 | O p → Hg s 46% and O p → O p 30% |
| 10.44 | 2.75 | O p → B p 33%, O p → O p 25% and O p → Hg p 12% |
| 13.30 | 2.34 | O p → B p 20%, O p → O p 17% and O p → Hg p 17% |

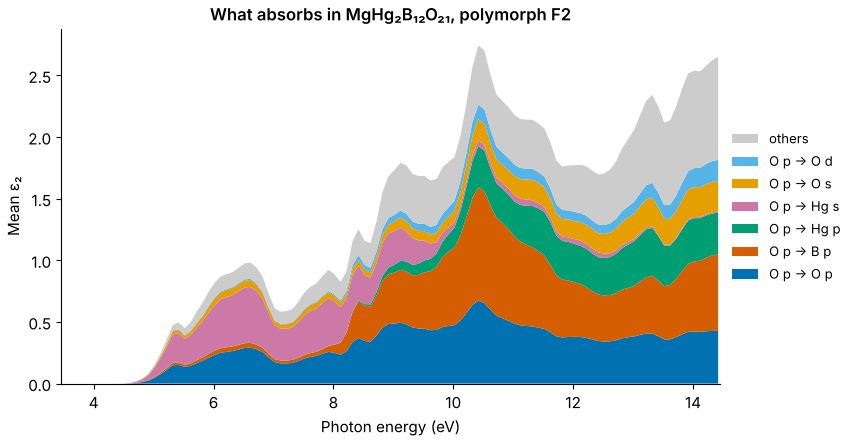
The mean ε₂, moved up by 1.27 eV to HSE06's gap, smoothed by 0.1 eV and split by the shells on which its transitions start and end. The shares are those at the coarser mesh's points, by the states' weights in the atoms' spheres.

#### Energy loss and films

A fast electron loses energy in proportion to −Im(1/ε), which peaks at a plasmon, where ε₁ passes through zero. A peak at which ε₁ stays far from zero comes from transitions between bands, and the main plasmon can lie above the range shown. Local fields, which are left out, move such peaks, and transitions above 30 eV count here only by their static part. The curve is highest near the end of its range, and isn't reliable there, since local fields can damp such a rise strongly and the calculated bands are running out.

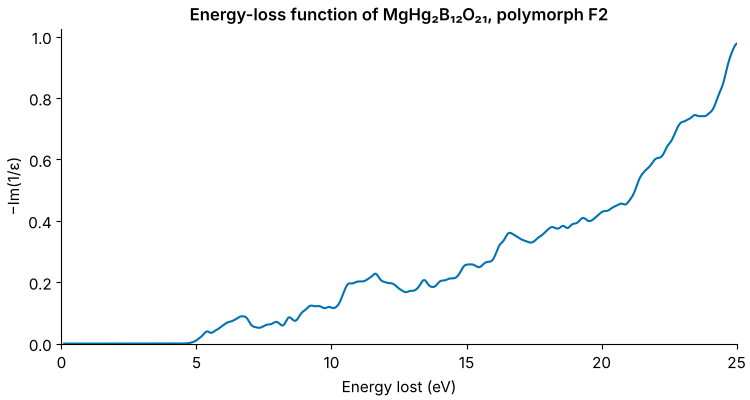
The loss function of the mean permittivity, as fast electrons would see it at small angles, moved up by 1.27 eV to HSE06's gap, smoothed by 0.1 eV.

A free-standing film of thickness d passes the share |(1 − r²) e^(iδ) / (1 − r² e^(2iδ))|² of the light, with r = (√ε − 1)/(√ε + 1) and δ = 2π √ε d/λ. The table gives it in %, for the mean permittivity.

| Wavelength (nm) | 50 nm | 200 nm | 1000 nm |
| --- | --- | --- | --- |
| 193 | 37.0 | 2.3 | 0.0 |
| 248 | 77.0 | 69.0 | 17.7 |
| 355 | 74.8 | 99.4 | 88.8 |
| 405 | 76.5 | 82.5 | 75.5 |
| 486 | 80.0 | 77.8 | 99.9 |
| 589 | 84.1 | 93.9 | 87.4 |
| 656 | 86.3 | 99.7 | 93.5 |
| 1064 | 93.7 | 80.2 | 93.4 |
| 1550 | 96.8 | 78.1 | 93.1 |
| 2500 | 98.7 | 86.0 | 81.5 |

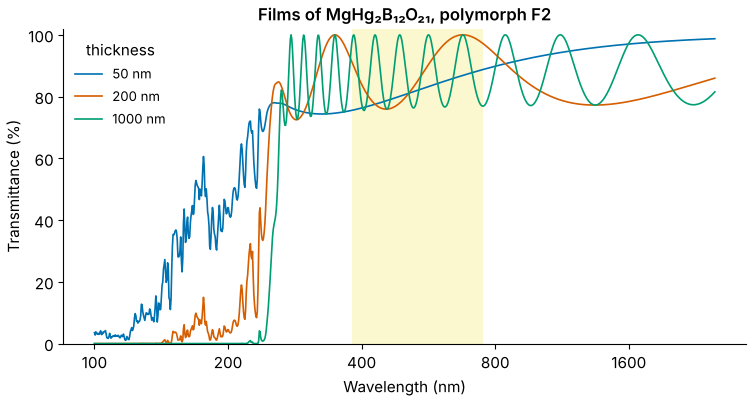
The transmittance of free-standing films of fine grains, with their interference fringes, moved up by 1.27 eV to HSE06's gap. Yellow marks the visible range.

#### Refractive index

Under the gap the principal indices are the roots of the tensor's eigenvalues, and the birefringence is the greatest less the least. The lattice's part, which lowers the index in the infrared, is left out.

| Wavelength (nm) | Least | Middle | Greatest | Mean | Birefringence |
| --- | --- | --- | --- | --- | --- |
| 355 | 1.723 | 1.745 | 1.745 | 1.738 | 0.023 |
| 405 | 1.704 | 1.730 | 1.730 | 1.721 | 0.025 |
| 486 | 1.688 | 1.715 | 1.715 | 1.706 | 0.027 |
| 589 | 1.677 | 1.706 | 1.706 | 1.696 | 0.028 |
| 656 | 1.673 | 1.702 | 1.702 | 1.692 | 0.028 |
| 1064 | 1.663 | 1.692 | 1.692 | 1.683 | 0.029 |
| 1550 | 1.660 | 1.689 | 1.689 | 1.680 | 0.030 |
| 2500 | 1.658 | 1.688 | 1.688 | 1.678 | 0.030 |
| 5000 | 1.657 | 1.687 | 1.687 | 1.677 | 0.030 |

The Abbe number is (n₅₈₉ − 1)/(n₄₈₆ − n₆₅₆) = 0.6962/0.01390 = 50. Infrared phonons and excitons, which are missing, would both lower it.

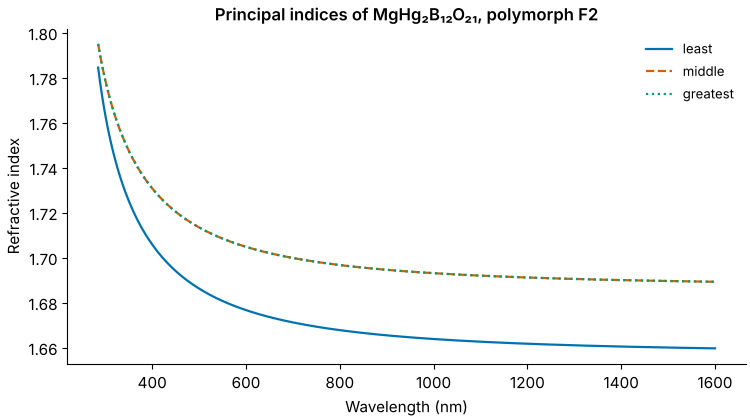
The three principal refractive indices where the crystal doesn't absorb by direct transitions, moved up by 1.27 eV to HSE06's gap. The lattice's part is left out.

Up to 3.34 eV the mean permittivity fits Sellmeier's form n² = 2.0019 + 0.8105 λ²/(λ² − 0.02566), with λ in µm, and misses by 8.6e-05 as a root mean square. From it come the group index, n − λ dn/dλ, and the dispersion of the group velocity, λ³/(2πc²) d²n/dλ². The lattice's part, which turns the dispersion negative in the infrared, is left out.

| Wavelength (nm) | Index | Group index | Dispersion (fs²/mm) |
| --- | --- | --- | --- |
| 405 | 1.721 | 1.825 | 273 |
| 486 | 1.706 | 1.771 | 193 |
| 589 | 1.696 | 1.737 | 142 |
| 656 | 1.692 | 1.725 | 121 |
| 1064 | 1.683 | 1.694 | 66 |
| 1550 | 1.680 | 1.685 | 44 |
| 2500 | 1.678 | 1.680 | 27 |

#### Excitons

The band structure's run gave the edges' curvatures along x, y and z, as inverse masses in units of the free electron's: 0.063, 0.063, 0.273 for holes and 1.050, 1.050, 1.218 for electrons. Their means are 0.133 and 1.106, so the reduced mass is μ = 1/(0.133 + 1.106) = 0.807. With the electronic permittivity ε = 2.81, the hydrogen model binds an exciton by 13.606 eV × μ/ε² = 1388 meV, at a radius of 0.529 Å × ε/μ = 1.8 Å. That radius is under 8 Å, the least at which the model is trusted here, so the number only says that the exciton is tightly bound.

#### Error bars

Each value was found again from the coarser mesh's spectrum, and with the gap raised by its own error bar. Its error bar is the root of the sum of the two changes' squares. That covers the sampling of the Brillouin zone alone. The last column has each value with r²SCAN+rVV10's own gap, and so shows how much it hangs on the functional. Neither covers excitons, local fields or the lattice's motion.

|  | Finer mesh | Coarser mesh | Gap raised by its error bar | ± | With no shift |
| --- | --- | --- | --- | --- | --- |
| Mean electronic permittivity after the shift | 2.812 | 2.812 | 2.812 | 0.000 | 3.019 |
| Least principal permittivity | 2.746 | 2.746 | 2.746 | 0.000 | 2.954 |
| Greatest principal permittivity | 2.845 | 2.845 | 2.845 | 0.000 | 3.052 |
| Mean index at 589 nm | 1.6962 | 1.6961 | 1.6961 | 0.0000 | 1.7696 |
| Birefringence at 589 nm without local fields | 0.0281 | 0.0278 | 0.0281 | 0.0002 | 0.0237 |
| Abbe number | 50.1 | 50.1 | 50.1 | 0.0 | 30.3 |
| Energy at which absorption first reaches 1 per µm (eV) | 4.933 | 4.920 | 4.934 | 0.014 | 3.713 |
| Absorption 0.5 eV above the least direct gap (1/µm) | 1.14 | 1.32 | 1.14 | 0.18 | 0.83 |
| Absorption 1 eV above the least direct gap (1/µm) | 5.65 | 4.60 | 5.65 | 1.06 | 4.23 |
| Reflectance at 589 nm (%) | 6.67 | 6.67 | 6.67 | 0.00 | 7.72 |

The error bar of HSE06's gaps is the 0.0003 eV between its two meshes, and covers the mesh alone.

#### Limits

The shift rests on HSE06. Another hybrid can give another gap, which the error bars don't cover.

The exciton's radius is too small for the hydrogen model, so its binding is only a rough size.

Local fields differ between the axes, so they can change the birefringence by far more than its error bar here. A self-consistent response to a field includes them, and this spectrum doesn't.



Further known sources of error: the limited number of empty bands.

## Carrier masses of MgHg2B12O21 (F2)

The bands are VASP's, in r²SCAN, with a Hubbard U where the polymorph has one.

The values are those of state F2-1, which stands for the polymorph.

### The bands

The cell, in Å, is the one relaxed in r²SCAN+rVV10, with 36 atoms. Tensors below are in its Cartesian frame, directions in square brackets are the nearest short multiples of its vectors, within 8°, and k-points are fractions of its reciprocal vectors.

```
   -7.6003     0.0000     0.0000
    3.8002    -6.5821     0.0000
    3.8002     2.1940     6.7239
```

The density was found in r²SCAN without spin–orbit coupling, in VASP, with plane waves to 500 eV on a 5×5×5 mesh. rVV10, which serves the forces, is left out.

VASP printed these iterations, with the energy, its change and the residuals:

```
       N       E                     dE             d eps       ncg     rms          rms(c)
DAV:   1    -0.400601466005E+03   -0.40060E+03   -0.65125E+00  6248   0.164E+01    0.248E+00
DAV:   2    -0.400553915464E+03    0.47551E-01   -0.28862E-01  7920   0.347E+00    0.169E+00
DAV:   3    -0.400550588949E+03    0.33265E-02   -0.97104E-02  7736   0.156E+00    0.537E-01
DAV:   4    -0.400549563861E+03    0.10251E-02   -0.11591E-02  7856   0.642E-01    0.324E-01
DAV:   5    -0.400549731396E+03   -0.16754E-03   -0.16060E-03  6312   0.189E-01    0.517E-02
DAV:   6    -0.400549736235E+03   -0.48390E-05   -0.12682E-04  4568   0.993E-02    0.298E-02
DAV:   7    -0.400549764593E+03   -0.28358E-04   -0.88859E-05  4176   0.472E-02    0.205E-02
DAV:   8    -0.400549768270E+03   -0.36772E-05   -0.17607E-05  3784   0.340E-02
   1 F= -.40054977E+03 E0= -.40054977E+03  d E =-.163810E-46
```

Transport needs the bands' slopes within a few kT of each edge, which a uniform mesh smooths over where a valley is narrow. So the levels were found on a 12×12×12 mesh. No band bends sharply enough near an edge to need a finer spacing there. The mesh has 189 distinct k-points. 12 valence and 2 conduction bands come within 1.2 eV of the edges, and BoltzTraP2 fitted each by a Fourier series that reaches 149 Å in real space. The density, the levels and the fit took 1721 s on 16 CPUs (Intel Xeon).

These are the levels in eV that VASP returned at the 160 k-points that come nearest to either edge, with the nearest first. V1 is the highest valence level and C1 the lowest conduction level.

| k | V3 | V2 | V1 | C1 | C2 |
| --- | --- | --- | --- | --- | --- |
| (0, 0, 0) | 2.3776 | 2.3782 | 2.4952 | 5.7072 | 6.5676 |
| (0, 0.083, 0) | 2.3700 | 2.3787 | 2.4930 | 5.7346 | 6.5634 |
| (0, 0.083, −0.083) | 2.3665 | 2.3788 | 2.4907 | 5.7434 | 6.5641 |
| (0.083, 0.083, −0.083) | 2.3652 | 2.3734 | 2.4894 | 5.7781 | 6.5547 |
| (0, 0, 0.083) | 2.3639 | 2.3814 | 2.4892 | 5.7341 | 6.5694 |
| (0, 0.167, −0.083) | 2.3603 | 2.3714 | 2.4861 | 5.8028 | 6.5508 |
| (0, 0.167, 0) | 2.3505 | 2.3773 | 2.4853 | 5.8107 | 6.5508 |
| (0.083, 0.083, 0) | 2.3522 | 2.3760 | 2.4835 | 5.8027 | 6.5562 |
| (0, 0.083, 0.083) | 2.3528 | 2.3787 | 2.4831 | 5.7775 | 6.5662 |
| (0.083, 0.167, −0.083) | 2.3464 | 2.3695 | 2.4790 | 5.8640 | 6.5378 |
| (0, 0.083, −0.167) | 2.3468 | 2.3748 | 2.4766 | 5.8018 | 6.5677 |
| (0.083, 0.167, −0.167) | 2.3474 | 2.3658 | 2.4759 | 5.8716 | 6.5387 |
| (0, 0.167, −0.167) | 2.3447 | 2.3705 | 2.4753 | 5.8421 | 6.5532 |
| (0, 0.25, −0.083) | 2.3384 | 2.3671 | 2.4739 | 5.8991 | 6.5296 |
| (0, 0.167, 0.083) | 2.3279 | 2.3755 | 2.4725 | 5.8639 | 6.5532 |
| (0, 0.25, 0) | 2.3192 | 2.3749 | 2.4714 | 5.9189 | 6.5287 |
| (0, 0, 0.167) | 2.3428 | 2.3723 | 2.4709 | 5.8086 | 6.5739 |
| (0.083, 0.167, 0) | 2.3249 | 2.3733 | 2.4706 | 5.8995 | 6.5387 |
| (0.083, 0.083, 0.083) | 2.3282 | 2.3698 | 2.4659 | 5.8709 | 6.5597 |
| (0, 0.25, −0.167) | 2.3367 | 2.3606 | 2.4649 | 5.9206 | 6.5315 |
| (0.167, 0.167, −0.167) | 2.3392 | 2.3562 | 2.4645 | 5.9513 | 6.5174 |
| (0.083, 0.25, −0.083) | 2.3162 | 2.3667 | 2.4623 | 5.9744 | 6.5120 |
| (0.083, 0.167, −0.25) | 2.3246 | 2.3659 | 2.4618 | 5.9207 | 6.5408 |
| (0, 0.083, 0.167) | 2.3282 | 2.3665 | 2.4615 | 5.8618 | 6.5708 |
| (0.083, 0.25, −0.167) | 2.3311 | 2.3561 | 2.4599 | 5.9697 | 6.5139 |
| (0.167, 0.167, −0.25) | 2.3233 | 2.3623 | 2.4589 | 5.9701 | 6.5174 |
| (0, 0.25, 0.083) | 2.2933 | 2.3723 | 2.4572 | 5.9749 | 6.5290 |
| (0, 0.333, −0.083) | 2.3077 | 2.3626 | 2.4560 | 6.0128 | 6.5001 |
| (0, 0.167, −0.25) | 2.3189 | 2.3615 | 2.4545 | 5.9195 | 6.5568 |
| (0, 0.333, 0) | 2.2895 | 2.3705 | 2.4537 | 6.0368 | 6.4965 |
| (0.083, 0.25, 0) | 2.2932 | 2.3699 | 2.4533 | 6.0136 | 6.5103 |
| (0, 0.083, −0.25) | 2.3207 | 2.3585 | 2.4519 | 5.8960 | 6.5725 |
| (0.083, 0.167, 0.083) | 2.2973 | 2.3663 | 2.4516 | 5.9697 | 6.5405 |
| (0, 0.167, 0.167) | 2.2996 | 2.3623 | 2.4491 | 5.9497 | 6.5565 |
| (0.083, 0.25, −0.25) | 2.3179 | 2.3555 | 2.4476 | 6.0009 | 6.5152 |
| (0, 0.25, −0.25) | 2.3124 | 2.3587 | 2.4475 | 5.9783 | 6.5334 |
| (0, 0.333, −0.167) | 2.3179 | 2.3506 | 2.4467 | 6.0214 | 6.5031 |
| (0.167, 0.167, 0) | 2.2970 | 2.3624 | 2.4440 | 6.0220 | 6.5172 |
| (0.083, 0.333, −0.083) | 2.2917 | 2.3617 | 2.4431 | 6.0868 | 6.4777 |
| (0, 0, 0.25) | 2.3159 | 2.3508 | 2.4430 | 5.9131 | 6.5790 |
| (0.167, 0.25, −0.167) | 2.3161 | 2.3515 | 2.4430 | 6.0553 | 6.4893 |
| (0, 0.333, 0.083) | 2.2732 | 2.3670 | 2.4400 | 6.0867 | 6.4931 |
| (0.083, 0.083, 0.167) | 2.2998 | 2.3523 | 2.4397 | 5.9663 | 6.5633 |
| (0.083, 0.167, −0.333) | 2.2965 | 2.3560 | 2.4397 | 5.9995 | 6.5427 |
| (0.083, 0.333, −0.167) | 2.3040 | 2.3511 | 2.4390 | 6.0776 | 6.4825 |
| (0, 0.417, 0) | 2.2844 | 2.3627 | 2.4382 | 6.1374 | 6.4584 |
| (0.167, 0.25, −0.25) | 2.3178 | 2.3474 | 2.4381 | 6.0618 | 6.4903 |
| (0.167, 0.25, −0.083) | 2.2981 | 2.3585 | 2.4381 | 6.0783 | 6.4864 |
| (0, 0.417, −0.083) | 2.2887 | 2.3559 | 2.4377 | 6.1199 | 6.4651 |
| (0.083, 0.333, 0) | 2.2810 | 2.3631 | 2.4359 | 6.1203 | 6.4724 |
| (0.083, 0.25, 0.083) | 2.2717 | 2.3621 | 2.4341 | 6.0773 | 6.5086 |
| (0, 0.25, 0.167) | 2.2692 | 2.3590 | 2.4331 | 6.0533 | 6.5292 |
| (0, 0.5, 0) | 2.2889 | 2.3572 | 2.4321 | 6.1816 | 6.4372 |
| (0, 0.083, 0.25) | 2.2997 | 2.3432 | 2.4319 | 5.9675 | 6.5750 |
| (0, 0.333, −0.25) | 2.3021 | 2.3504 | 2.4303 | 6.0611 | 6.5041 |
| (0.083, 0.25, −0.333) | 2.2912 | 2.3539 | 2.4294 | 6.0608 | 6.5149 |
| (0.083, 0.417, −0.083) | 2.2884 | 2.3545 | 2.4290 | 6.1722 | 6.4436 |
| (0, 0.417, 0.083) | 2.2786 | 2.3573 | 2.4275 | 6.1709 | 6.4534 |
| (0, 0.167, −0.333) | 2.2912 | 2.3414 | 2.4271 | 6.0162 | 6.5593 |
| (0, 0.5, 0.083) | 2.2866 | 2.3509 | 2.4266 | 6.1866 | 6.4394 |
| (0.083, 0.417, 0) | 2.2871 | 2.3543 | 2.4263 | 6.1872 | 6.4392 |
| (0, 0.417, −0.167) | 2.2941 | 2.3439 | 2.4256 | 6.1246 | 6.4706 |
| (0.083, 0.333, −0.25) | 2.3045 | 2.3444 | 2.4256 | 6.0963 | 6.4847 |
| (0.167, 0.25, −0.333) | 2.2977 | 2.3513 | 2.4256 | 6.0967 | 6.4888 |
| (0, 0.25, −0.333) | 2.2850 | 2.3473 | 2.4249 | 6.0586 | 6.5336 |
| (0.167, 0.25, 0) | 2.2800 | 2.3565 | 2.4249 | 6.1250 | 6.4822 |
| (0.083, 0.167, 0.167) | 2.2721 | 2.3487 | 2.4248 | 6.0575 | 6.5414 |
| (0.167, 0.167, 0.083) | 2.2729 | 2.3519 | 2.4222 | 6.0943 | 6.5158 |
| (0.167, 0.333, −0.167) | 2.2945 | 2.3487 | 2.4212 | 6.1548 | 6.4552 |
| (0.083, 0.417, −0.167) | 2.2872 | 2.3462 | 2.4208 | 6.1712 | 6.4497 |
| (0, 0.083, −0.333) | 2.2928 | 2.3321 | 2.4207 | 6.0031 | 6.5761 |
| (0.167, 0.333, −0.083) | 2.2901 | 2.3512 | 2.4206 | 6.1723 | 6.4492 |
| (0, 0.167, 0.25) | 2.2737 | 2.3393 | 2.4189 | 6.0473 | 6.5584 |
| (0.083, 0.333, 0.083) | 2.2704 | 2.3543 | 2.4187 | 6.1693 | 6.4676 |
| (0.25, 0.25, −0.25) | 2.3054 | 2.3429 | 2.4165 | 6.1466 | 6.4605 |
| (0, 0.333, 0.167) | 2.2603 | 2.3537 | 2.4164 | 6.1503 | 6.4900 |
| (0.167, 0.417, −0.083) | 2.2928 | 2.3453 | 2.4140 | 6.2146 | 6.4277 |
| (0.25, 0.25, −0.333) | 2.3005 | 2.3441 | 2.4132 | 6.1579 | 6.4584 |
| (0.167, 0.333, −0.25) | 2.2981 | 2.3427 | 2.4131 | 6.1574 | 6.4587 |
| (0.083, 0.417, 0.083) | 2.2809 | 2.3455 | 2.4130 | 6.2114 | 6.4380 |
| (0.083, 0.167, −0.417) | 2.2727 | 2.3354 | 2.4128 | 6.0889 | 6.5425 |
| (0, 0.333, −0.333) | 2.2765 | 2.3486 | 2.4121 | 6.1229 | 6.5013 |
| (0.167, 0.333, 0) | 2.2827 | 2.3477 | 2.4112 | 6.2041 | 6.4430 |
| (0, 0, 0.333) | 2.2888 | 2.3212 | 2.4103 | 6.0219 | 6.5823 |
| (0, 0.5, 0.167) | 2.2815 | 2.3398 | 2.4100 | 6.2026 | 6.4438 |
| (0.167, 0.25, −0.417) | 2.2756 | 2.3488 | 2.4095 | 6.1517 | 6.4842 |
| (0.167, 0.417, 0) | 2.2885 | 2.3441 | 2.4091 | 6.2188 | 6.4291 |
| (0.083, 0.333, −0.333) | 2.2854 | 2.3471 | 2.4090 | 6.1392 | 6.4826 |
| (0.083, 0.083, 0.25) | 2.2753 | 2.3256 | 2.4088 | 6.0654 | 6.5649 |
| (0.083, 0.25, −0.417) | 2.2683 | 2.3422 | 2.4084 | 6.1349 | 6.5115 |
| (0.083, 0.25, 0.167) | 2.2575 | 2.3454 | 2.4075 | 6.1503 | 6.5060 |
| (0, 0.417, −0.25) | 2.2889 | 2.3416 | 2.4066 | 6.1524 | 6.4717 |
| (0, 0.417, 0.167) | 2.2708 | 2.3443 | 2.4065 | 6.2127 | 6.4505 |
| (0.25, 0.25, −0.417) | 2.2897 | 2.3438 | 2.4052 | 6.1889 | 6.4527 |
| (0.167, 0.25, 0.083) | 2.2658 | 2.3465 | 2.4045 | 6.1839 | 6.4767 |
| (0, 0.25, 0.25) | 2.2549 | 2.3372 | 2.4033 | 6.1354 | 6.5282 |
| (0.083, 0.417, −0.25) | 2.2858 | 2.3395 | 2.4026 | 6.1874 | 6.4533 |
| (0, 0.25, −0.417) | 2.2656 | 2.3254 | 2.4000 | 6.1413 | 6.5307 |
| (0, 0.083, 0.333) | 2.2759 | 2.3135 | 2.3996 | 6.0680 | 6.5767 |
| (0.167, 0.333, −0.333) | 2.2936 | 2.3408 | 2.3995 | 6.1809 | 6.4574 |
| (0, 0.167, −0.417) | 2.2710 | 2.3131 | 2.3978 | 6.1078 | 6.5590 |
| (0.167, 0.167, 0.167) | 2.2594 | 2.3322 | 2.3967 | 6.1694 | 6.5119 |
| (0.25, 0.333, −0.167) | 2.2948 | 2.3374 | 2.3961 | 6.2350 | 6.4242 |
| (0.083, 0.167, 0.25) | 2.2580 | 2.3231 | 2.3952 | 6.1410 | 6.5400 |
| (0.167, 0.417, 0.083) | 2.2818 | 2.3418 | 2.3943 | 6.2321 | 6.4311 |
| (0, 0.333, −0.417) | 2.2576 | 2.3369 | 2.3940 | 6.1913 | 6.4942 |
| (0.25, 0.333, −0.083) | 2.2946 | 2.3340 | 2.3940 | 6.2499 | 6.4186 |
| (0.083, 0.333, −0.417) | 2.2638 | 2.3452 | 2.3938 | 6.1963 | 6.4752 |
| (0.083, 0.333, 0.167) | 2.2630 | 2.3407 | 2.3927 | 6.2228 | 6.4628 |
| (0.167, 0.333, 0.083) | 2.2733 | 2.3415 | 2.3924 | 6.2429 | 6.4370 |
| (0.25, 0.25, 0) | 2.2758 | 2.3416 | 2.3924 | 6.2319 | 6.4436 |
| (0.25, 0.333, −0.25) | 2.2881 | 2.3434 | 2.3920 | 6.2301 | 6.4282 |
| (0.167, 0.25, 0.5) | 2.2617 | 2.3381 | 2.3906 | 6.2135 | 6.4762 |
| (0, 0.083, −0.417) | 2.2729 | 2.3017 | 2.3900 | 6.0955 | 6.5766 |
| (0, 0.417, −0.333) | 2.2702 | 2.3462 | 2.3899 | 6.1980 | 6.4663 |
| (0.083, 0.417, 0.167) | 2.2742 | 2.3378 | 2.3894 | 6.2419 | 6.4374 |
| (0, 0.167, 0.333) | 2.2597 | 2.3109 | 2.3891 | 6.1316 | 6.5578 |
| (0.167, 0.333, −0.417) | 2.2792 | 2.3415 | 2.3874 | 6.2207 | 6.4499 |
| (0, 0.333, 0.25) | 2.2550 | 2.3356 | 2.3867 | 6.2129 | 6.4859 |
| (0.083, 0.167, 0.5) | 2.2619 | 2.3077 | 2.3865 | 6.1656 | 6.5396 |
| (0.083, 0.25, 0.5) | 2.2582 | 2.3210 | 2.3862 | 6.2042 | 6.5050 |
| (0, 0.5, 0.25) | 2.2759 | 2.3374 | 2.3845 | 6.2300 | 6.4443 |
| (0.25, 0.333, −0.333) | 2.2887 | 2.3418 | 2.3840 | 6.2382 | 6.4277 |
| (0.25, 0.333, 0) | 2.2818 | 2.3396 | 2.3836 | 6.2705 | 6.4130 |
| (0.083, 0.417, −0.333) | 2.2787 | 2.3413 | 2.3823 | 6.2198 | 6.4502 |
| (0.083, 0.083, 0.333) | 2.2639 | 2.2962 | 2.3818 | 6.1416 | 6.5637 |
| (0, 0, 0.417) | 2.2715 | 2.2915 | 2.3815 | 6.1053 | 6.5824 |
| (0.083, 0.25, 0.25) | 2.2551 | 2.3231 | 2.3794 | 6.2147 | 6.5016 |
| (0.167, 0.25, 0.167) | 2.2621 | 2.3310 | 2.3792 | 6.2414 | 6.4693 |
| (0, 0.417, −0.417) | 2.2514 | 2.3451 | 2.3791 | 6.2504 | 6.4541 |
| (0.083, 0.333, 0.5) | 2.2529 | 2.3346 | 2.3791 | 6.2530 | 6.4632 |
| (0.25, 0.333, −0.417) | 2.2946 | 2.3316 | 2.3780 | 6.2593 | 6.4213 |
| (0, 0.25, 0.5) | 2.2619 | 2.2989 | 2.3776 | 6.2040 | 6.5258 |
| (0, 0.417, 0.25) | 2.2659 | 2.3354 | 2.3770 | 6.2555 | 6.4467 |
| (0, 0.25, 0.333) | 2.2536 | 2.3110 | 2.3767 | 6.1996 | 6.5250 |
| (0.167, 0.333, 0.5) | 2.2641 | 2.3410 | 2.3766 | 6.2678 | 6.4366 |
| (0, 0.167, 0.5) | 2.2668 | 2.2850 | 2.3757 | 6.1685 | 6.5569 |
| (0, 0.333, 0.5) | 2.2544 | 2.3175 | 2.3757 | 6.2479 | 6.4846 |
| (0, 0.083, 0.417) | 2.2664 | 2.2857 | 2.3755 | 6.1348 | 6.5759 |
| (0.25, 0.25, 0.083) | 2.2684 | 2.3369 | 2.3738 | 6.2777 | 6.4317 |
| (0.167, 0.167, 0.25) | 2.2612 | 2.3066 | 2.3735 | 6.2276 | 6.5064 |
| (0.083, 0.167, 0.333) | 2.2591 | 2.2957 | 2.3733 | 6.1971 | 6.5372 |
| (0.25, 0.333, 0.5) | 2.2858 | 2.3321 | 2.3729 | 6.2888 | 6.4093 |
| (0.167, 0.417, 0.167) | 2.2813 | 2.3402 | 2.3726 | 6.2556 | 6.4288 |
| (0, 0.083, 0.5) | 2.2693 | 2.2768 | 2.3717 | 6.1453 | 6.5756 |
| (0, 0.167, 0.417) | 2.2621 | 2.2848 | 2.3716 | 6.1774 | 6.5561 |
| (0.083, 0.417, −0.417) | 2.2632 | 2.3452 | 2.3711 | 6.2624 | 6.4389 |
| (0.167, 0.25, 0.417) | 2.2628 | 2.3195 | 2.3706 | 6.2663 | 6.4659 |
| (0.083, 0.083, 0.417) | 2.2671 | 2.2773 | 2.3705 | 6.1706 | 6.5625 |
| (0.333, 0.333, 0.167) | 2.3063 | 2.3162 | 2.3704 | 6.3010 | 6.3952 |
| (0.083, 0.167, 0.417) | 2.2661 | 2.2838 | 2.3701 | 6.2066 | 6.5366 |
| (0, 0, 0.5) | 2.2720 | 2.2726 | 2.3697 | 6.1372 | 6.5819 |
| (0, 0.417, 0.5) | 2.2467 | 2.3368 | 2.3688 | 6.2944 | 6.4389 |
| (0.083, 0.25, 0.417) | 2.2640 | 2.2979 | 2.3680 | 6.2487 | 6.4985 |
| (0.333, 0.333, 0.083) | 2.2877 | 2.3357 | 2.3677 | 6.3004 | 6.3958 |
| (0, 0.25, 0.417) | 2.2632 | 2.2887 | 2.3669 | 6.2260 | 6.5231 |
| (0.083, 0.417, 0.5) | 2.2500 | 2.3453 | 2.3660 | 6.3039 | 6.4218 |
| (0.167, 0.333, 0.167) | 2.2717 | 2.3365 | 2.3655 | 6.2823 | 6.4291 |
| (0.25, 0.333, 0.083) | 2.2765 | 2.3441 | 2.3644 | 6.2942 | 6.4061 |
| (0.167, 0.333, 0.417) | 2.2615 | 2.3343 | 2.3641 | 6.3102 | 6.4198 |

BoltzTraP2 returned 2.4952 eV for the valence band's top and 5.7072 eV for the conduction band's bottom. Their difference is a gap of 3.212 eV, against 3.184 eV in the run that relaxed the cell, which had rVV10 and other settings. A semilocal gap is too narrow, and a hybrid functional widens it by mixing in exact exchange. In separate runs in our DFT code, the dielectric-dependent hybrid of r²SCAN made this state's gap 3.053 eV wider than r²SCAN did, so for transport the two sides were moved that much further apart. That matters only for carriers that heat excites across it, and leaves the masses as they are.

A series can swing between its points, so 24 further k-points beside the edges were calculated and kept out of the fit:

| k | V1 calculated | V1 fitted | C1 calculated | C1 fitted |
| --- | --- | --- | --- | --- |
| (0.006, −0.002, −0.002) | 2.4952 | 2.4952 | 5.7073 | 5.7073 |
| (0.004, 0.013, −0.014) | 2.4951 | 2.4951 | 5.7082 | 5.7083 |
| (−0.016, 0.008, 0.039) | 2.4943 | 2.4943 | 5.7118 | 5.7119 |
| (−0.029, 0.034, 0.01) | 2.4949 | 2.4949 | 5.7109 | 5.7110 |
| (0.006, −0.002, 0.081) | 2.4891 | 2.4891 | 5.7347 | 5.7347 |
| (0.004, 0.013, 0.07) | 2.4900 | 2.4901 | 5.7310 | 5.7310 |
| (−0.016, 0.008, 0.123) | 2.4837 | 2.4837 | 5.7582 | 5.7581 |
| (−0.029, 0.034, 0.094) | 2.4886 | 2.4886 | 5.7391 | 5.7391 |
| (0.006, 0.081, −0.002) | 2.4929 | 2.4929 | 5.7352 | 5.7352 |
| (0.004, 0.096, −0.014) | 2.4925 | 2.4926 | 5.7429 | 5.7428 |
| (−0.016, 0.091, 0.039) | 2.4906 | 2.4907 | 5.7458 | 5.7458 |
| (−0.029, 0.117, 0.01) | 2.4917 | 2.4918 | 5.7496 | 5.7495 |
| (0.006, 0.081, 0.081) | 2.4829 | 2.4829 | 5.7785 | 5.7785 |
| (0.004, 0.096, 0.07) | 2.4837 | 2.4837 | 5.7815 | 5.7815 |
| (−0.016, 0.091, 0.123) | 2.4760 | 2.4761 | 5.8061 | 5.8062 |
| (−0.029, 0.117, 0.094) | 2.4815 | 2.4816 | 5.7930 | 5.7929 |
| (0.006, 0.081, −0.086) | 2.4908 | 2.4907 | 5.7435 | 5.7435 |
| (0.004, 0.096, −0.097) | 2.4893 | 2.4892 | 5.7557 | 5.7558 |
| (−0.016, 0.091, −0.044) | 2.4929 | 2.4929 | 5.7346 | 5.7345 |
| (−0.029, 0.117, −0.073) | 2.4898 | 2.4897 | 5.7569 | 5.7569 |
| (0.089, 0.081, −0.086) | 2.4892 | 2.4891 | 5.7810 | 5.7810 |
| (0.088, 0.096, −0.097) | 2.4879 | 2.4878 | 5.7929 | 5.7930 |
| (0.067, 0.091, −0.044) | 2.4893 | 2.4892 | 5.7760 | 5.7759 |
| (0.054, 0.117, −0.073) | 2.4888 | 2.4887 | 5.7851 | 5.7851 |

Over all the bands, weighted by how near each level is to its edge, the root mean square miss is 0.3 meV. The series doesn't overshoot the calculated edges.

### Valleys and band edges

A valley is a minimum of a band's distance from the gap. Minima with a barrier of under 15 meV between them count as one valley, which is placed at a point of symmetry if it holds one, and its depth is that of its lowest point. These lie within 0.3 eV of their edge. Copies are those that symmetry makes, less any that are joined in that way, and more copies or bands hold more carriers at the same energy.

| Carriers | k | Depth (eV) | Copies | Bands |
| --- | --- | --- | --- | --- |
| holes | (0, 0, 0) | 0.000 | 1 | 1 |
| holes | (0, 0, 0) | 0.114 | 1 | 2 |
| holes | (0, 0, 0) | 0.279 | 1 | 2 |
| electrons | (0, 0, 0) | 0.000 | 1 | 1 |

The highest valence band is 0.15 eV wide among the calculated points, and the lowest conduction band 0.64 eV.

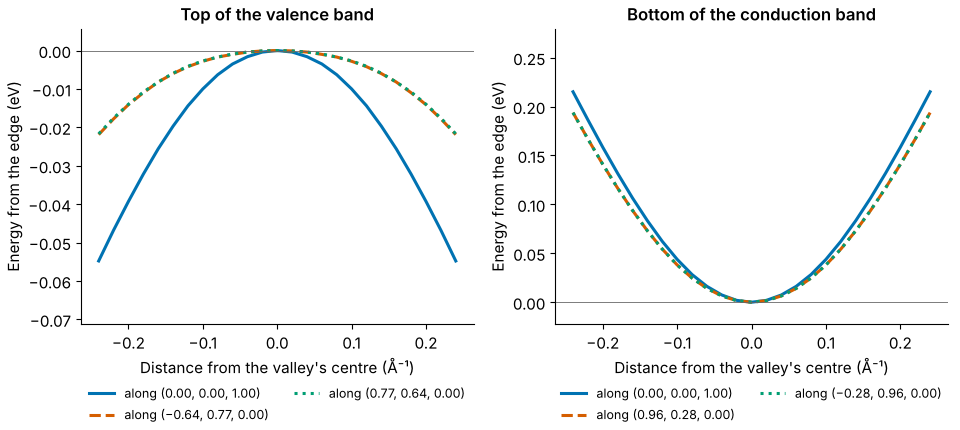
The interpolated bands of MgHg2B12O21 (F2) near each edge, in r²SCAN, along the three principal axes of that side's conductivity. Thick lines are the band at the edge, and thin ones any of the next three that come into view. The two panels have their own scales.

The band at the holes' edge, in eV from that edge, through k = (0, 0, 0):

| Distance (Å⁻¹) | Along (0.00, 0.00, 1.00) | Along (−0.64, 0.77, 0.00) | Along (0.77, 0.64, 0.00) |
| --- | --- | --- | --- |
| −0.24 | −0.0548 | −0.0219 | −0.0217 |
| −0.22 | −0.0468 | −0.0178 | −0.0176 |
| −0.20 | −0.0393 | −0.0141 | −0.0140 |
| −0.18 | −0.0322 | −0.0110 | −0.0108 |
| −0.16 | −0.0256 | −0.0082 | −0.0082 |
| −0.14 | −0.0197 | −0.0060 | −0.0059 |
| −0.12 | −0.0144 | −0.0042 | −0.0041 |
| −0.10 | −0.0100 | −0.0028 | −0.0027 |
| −0.08 | −0.0063 | −0.0017 | −0.0017 |
| −0.06 | −0.0035 | −0.0010 | −0.0009 |
| −0.04 | −0.0016 | −0.0004 | −0.0004 |
| −0.02 | −0.0004 | −0.0001 | −0.0001 |
| 0.00 | 0.0000 | 0.0000 | 0.0000 |
| 0.02 | −0.0004 | −0.0001 | −0.0001 |
| 0.04 | −0.0016 | −0.0004 | −0.0004 |
| 0.06 | −0.0035 | −0.0010 | −0.0009 |
| 0.08 | −0.0063 | −0.0017 | −0.0017 |
| 0.10 | −0.0100 | −0.0028 | −0.0027 |
| 0.12 | −0.0144 | −0.0042 | −0.0041 |
| 0.14 | −0.0197 | −0.0060 | −0.0059 |
| 0.16 | −0.0256 | −0.0082 | −0.0082 |
| 0.18 | −0.0322 | −0.0110 | −0.0108 |
| 0.20 | −0.0393 | −0.0141 | −0.0140 |
| 0.22 | −0.0468 | −0.0178 | −0.0176 |
| 0.24 | −0.0548 | −0.0219 | −0.0217 |

Its rise is its mean move away from the gap at ±0.04 Å⁻¹, and a parabola has m/mₑ = 3.81 eV Å² × k² over that rise. These masses are the fitted series' at this one point, and the next section's average over all the warm carriers.

| Along | Rise (meV) | Mass (mₑ) |
| --- | --- | --- |
| (0.00, 0.00, 1.00) | 1.60 | 3.8 |
| (−0.64, 0.77, 0.00) | 0.40 | 15 |
| (0.77, 0.64, 0.00) | 0.40 | 15 |

The band at the electrons' edge, in eV from that edge, through k = (0, 0, 0):

| Distance (Å⁻¹) | Along (0.00, 0.00, 1.00) | Along (0.96, 0.28, 0.00) | Along (−0.28, 0.96, 0.00) |
| --- | --- | --- | --- |
| −0.24 | 0.2151 | 0.1938 | 0.1938 |
| −0.22 | 0.1864 | 0.1668 | 0.1668 |
| −0.20 | 0.1584 | 0.1409 | 0.1410 |
| −0.18 | 0.1317 | 0.1166 | 0.1166 |
| −0.16 | 0.1065 | 0.0938 | 0.0939 |
| −0.14 | 0.0833 | 0.0730 | 0.0730 |
| −0.12 | 0.0622 | 0.0543 | 0.0543 |
| −0.10 | 0.0438 | 0.0381 | 0.0381 |
| −0.08 | 0.0283 | 0.0247 | 0.0247 |
| −0.06 | 0.0162 | 0.0141 | 0.0141 |
| −0.04 | 0.0074 | 0.0064 | 0.0064 |
| −0.02 | 0.0019 | 0.0016 | 0.0016 |
| 0.00 | 0.0000 | 0.0000 | 0.0000 |
| 0.02 | 0.0019 | 0.0016 | 0.0016 |
| 0.04 | 0.0074 | 0.0064 | 0.0064 |
| 0.06 | 0.0162 | 0.0141 | 0.0141 |
| 0.08 | 0.0283 | 0.0247 | 0.0247 |
| 0.10 | 0.0438 | 0.0381 | 0.0381 |
| 0.12 | 0.0622 | 0.0543 | 0.0543 |
| 0.14 | 0.0833 | 0.0730 | 0.0730 |
| 0.16 | 0.1065 | 0.0938 | 0.0939 |
| 0.18 | 0.1317 | 0.1166 | 0.1166 |
| 0.20 | 0.1584 | 0.1409 | 0.1410 |
| 0.22 | 0.1864 | 0.1668 | 0.1668 |
| 0.24 | 0.2151 | 0.1938 | 0.1938 |

Its rises and masses are found in the same way.

| Along | Rise (meV) | Mass (mₑ) |
| --- | --- | --- |
| (0.00, 0.00, 1.00) | 7.40 | 0.82 |
| (0.96, 0.28, 0.00) | 6.40 | 0.95 |
| (−0.28, 0.96, 0.00) | 6.40 | 0.95 |

### Effective masses

The mass that counts for conduction averages over every valley and band that the carriers occupy. With one time τ between collisions, σ = ne²τ/m, so the calculated σ/τ and n give the tensor 1/m without any knowledge of τ.

For holes at 300 K, BoltzTraP2 returned these densities and conductivities, with σ/τ in 10¹⁶ S/(m s):

| Fermi level into the band (eV) | Holes per cm³ | xx | xy | xz | yy | yz | zz |
| --- | --- | --- | --- | --- | --- | --- | --- |
| −0.280 | 1.09×10¹⁶ | 0.0028 | 0.0000 | 0.0000 | 0.0028 | 0.0000 | 0.0058 |
| −0.260 | 2.36×10¹⁶ | 0.0060 | 0.0000 | 0.0000 | 0.0060 | 0.0000 | 0.0125 |
| −0.240 | 5.12×10¹⁶ | 0.0131 | 0.0000 | 0.0000 | 0.0131 | 0.0000 | 0.0270 |
| −0.220 | 1.11×10¹⁷ | 0.0284 | 0.0000 | 0.0000 | 0.0284 | 0.0000 | 0.0586 |
| −0.200 | 2.40×10¹⁷ | 0.0615 | 0.0000 | 0.0000 | 0.0615 | 0.0000 | 0.1270 |
| −0.180 | 5.21×10¹⁷ | 0.1333 | 0.0000 | 0.0000 | 0.1333 | 0.0000 | 0.2752 |
| −0.160 | 1.13×10¹⁸ | 0.2889 | 0.0000 | 0.0000 | 0.2889 | 0.0000 | 0.5962 |
| −0.140 | 2.45×10¹⁸ | 0.6256 | 0.0000 | 0.0001 | 0.6257 | 0.0000 | 1.2910 |
| −0.120 | 5.29×10¹⁸ | 1.3533 | −0.0001 | 0.0002 | 1.3533 | 0.0001 | 2.7920 |
| −0.100 | 1.14×10¹⁹ | 2.9201 | −0.0002 | 0.0003 | 2.9202 | 0.0001 | 6.0228 |
| −0.080 | 2.46×10¹⁹ | 6.2684 | −0.0004 | 0.0007 | 6.2686 | 0.0002 | 12.9204 |
| −0.060 | 5.24×10¹⁹ | 13.3109 | −0.0009 | 0.0014 | 13.3112 | 0.0005 | 27.4000 |

Between those rows, the 1.0×10¹⁷ holes per cm³ of a net doping of 10¹⁷ have this σ/τ, in the same unit:

```
    0.025586    -0.000002     0.000003
   -0.000002     0.025586     0.000001
    0.000003     0.000001     0.052801
```

Dividing by ne²/mₑ = 0.2818, also in that unit, gives 1/m in 1/mₑ:

```
    0.09080    -0.00001     0.00001
   -0.00001     0.09080     0.00000
    0.00001     0.00000     0.18737
```

Its principal masses are 5.3 along (0.00, 0.00, 1.00), 11 along (−0.64, 0.77, 0.00) and 11 along (0.77, 0.64, 0.00). The conductivity mass of grains side by side is their harmonic mean, 8.13 mₑ. The Fermi level lies 0.223 eV from the edge, inside the gap, where one parabolic band of free electrons would hold 4.56×10¹⁵ per cm³. The density-of-states mass is therefore (1.00×10¹⁷/4.56×10¹⁵)^(2/3) = 7.84 mₑ.

With four different tenths of the k-points left out of the fit, though never the two at the edges, the conductivity mass is 8.126, 8.131, 8.130 and 8.136. Its largest change, 0.0053 mₑ, is taken as the error from the sampling.

For electrons at 300 K, BoltzTraP2 returned these densities and conductivities, with σ/τ in 10¹⁶ S/(m s):

| Fermi level into the band (eV) | Electrons per cm³ | xx | xy | xz | yy | yz | zz |
| --- | --- | --- | --- | --- | --- | --- | --- |
| −0.200 | 1.04×10¹⁶ | 0.0276 | 0.0000 | 0.0000 | 0.0276 | 0.0000 | 0.0318 |
| −0.180 | 2.26×10¹⁶ | 0.0597 | 0.0000 | 0.0000 | 0.0597 | 0.0000 | 0.0689 |
| −0.160 | 4.91×10¹⁶ | 0.1295 | 0.0000 | 0.0000 | 0.1294 | 0.0000 | 0.1494 |
| −0.140 | 1.06×10¹⁷ | 0.2804 | 0.0000 | 0.0000 | 0.2803 | 0.0000 | 0.3236 |
| −0.120 | 2.30×10¹⁷ | 0.6066 | 0.0000 | 0.0000 | 0.6065 | 0.0000 | 0.7001 |
| −0.100 | 4.96×10¹⁷ | 1.3097 | 0.0001 | 0.0000 | 1.3095 | 0.0000 | 1.5114 |
| −0.080 | 1.07×10¹⁸ | 2.8151 | 0.0001 | 0.0000 | 2.8146 | 0.0001 | 3.2485 |
| −0.060 | 2.27×10¹⁸ | 5.9938 | 0.0003 | 0.0000 | 5.9928 | 0.0001 | 6.9163 |
| −0.040 | 4.76×10¹⁸ | 12.5238 | 0.0005 | 0.0000 | 12.5219 | 0.0003 | 14.4501 |
| −0.020 | 9.64×10¹⁸ | 25.2741 | 0.0005 | 0.0002 | 25.2704 | 0.0004 | 29.1569 |
| 0.000 | 1.85×10¹⁹ | 48.2057 | −0.0003 | 0.0009 | 48.1995 | 0.0001 | 55.5987 |
| +0.020 | 3.30×10¹⁹ | 85.1590 | −0.0034 | 0.0029 | 85.1510 | −0.0015 | 98.1944 |
| +0.040 | 5.42×10¹⁹ | 138.1080 | −0.0088 | 0.0050 | 138.1030 | −0.0048 | 159.2120 |
| +0.060 | 8.27×10¹⁹ | 206.6460 | −0.0121 | 0.0044 | 206.6510 | −0.0094 | 238.1690 |

Between those rows, the 1.0×10¹⁷ electrons per cm³ of a net doping of 10¹⁷ have this σ/τ, in the same unit:

```
    0.2639     0.0000     0.0000
    0.0000     0.2638     0.0000
    0.0000     0.0000     0.3045
```

Dividing by ne²/mₑ = 0.2818, also in that unit, gives 1/m in 1/mₑ:

```
    0.936     0.000     0.000
    0.000     0.936     0.000
    0.000     0.000     1.081
```

Its principal masses are 0.93 along (0.00, 0.00, 1.00), 1.1 along (0.96, 0.29, 0.00) and 1.1 along (−0.29, 0.96, 0.00). The conductivity mass of grains side by side is their harmonic mean, 1.02 mₑ. The Fermi level lies 0.142 eV from the edge, inside the gap, where one parabolic band of free electrons would hold 1.05×10¹⁷ per cm³. The density-of-states mass is therefore (1.00×10¹⁷/1.05×10¹⁷)^(2/3) = 0.969 mₑ.

With four different tenths of the k-points left out of the fit, though never the two at the edges, the conductivity mass is 1.016, 1.015, 1.017 and 1.019. Its largest change, 0.0029 mₑ, is taken as the error from the sampling. BoltzTraP2's four fits and sums, for both carriers, took 17 s on 4 CPUs (AMD EPYC).

Hotter carriers reach further from the edge, where a band is no longer a parabola and other valleys begin:

| Carriers | T (K) | Lightest | Middle | Heaviest | Conductivity mass | Density-of-states mass |
| --- | --- | --- | --- | --- | --- | --- |
| holes | 300 | 5.34 | 11.0 | 11.0 | 8.13 | 7.84 |
| holes | 600 | 9.33 | 19.8 | 19.8 | 14.4 | 8.69 |
| holes | 900 | 13.3 | 29.8 | 29.8 | 21.1 | 8.89 |
| electrons | 300 | 0.925 | 1.07 | 1.07 | 1.02 | 0.969 |
| electrons | 600 | 1.05 | 1.20 | 1.20 | 1.14 | 1.03 |
| electrons | 900 | 1.25 | 1.40 | 1.40 | 1.35 | 1.11 |

### The undoped crystal

A band holds carriers as N = 2(m kT/2πħ²)^(3/2) levels at its edge would, with m the density-of-states mass above. Heat then excites nᵢ = √(N_c N_v) exp(−E_g/2kT) of each kind. The gap is 3.212 + 3.053 = 6.265 eV, with the correction from the dielectric-dependent hybrid of r²SCAN, and is kept at its value for atoms at rest. Hybrids differ in how much exact exchange they mix in, and so in the gap. In the calculation of this polymorph's optics, HSE06 widens it by 4.454 − 3.184 = 1.270 eV. That would multiply nᵢ at 300 K by exp((3.053 − 1.270) eV/2kT), which is about 9.5×10¹⁴, and shows how uncertain nᵢ is.

| T (K) | N_c (per cm³) | N_v (per cm³) | E_g/2kT | nᵢ (per cm³) | Fermi level above the valence top (eV) |
| --- | --- | --- | --- | --- | --- |
| 300 | 2.39×10¹⁹ | 5.51×10²⁰ | 121.17 | 2.73×10⁻³³ | 3.173 |
| 600 | 7.39×10¹⁹ | 1.82×10²¹ | 60.59 | 1.79×10⁻⁶ | 3.215 |
| 900 | 1.52×10²⁰ | 3.46×10²¹ | 40.39 | 2080 | 3.254 |

### The Hall effect

With one kind of carrier alone, a Hall measurement gives n/r in place of the carriers' density n. With one time between collisions, the factor r is 1 for a single parabolic band, and departs from it where bands are warped or where light and heavy carriers conduct together. The sums were taken on a mesh of 99×77×75. For each carrier, S is the sum of v²(−∂f/∂E) along an axis, in 1/mₑ, and A is that of the slopes times the band's curvature in the plane of two axes, in 1/mₑ². For a field along axis 3, r₃ = A₁₂/(S₁S₂), and likewise for the others. None is given where the carriers would have to move along an axis with a mass over 3, since they would hop. A time that changes with energy would raise r. The fit and these sums took 19 s on 16 CPUs (AMD EPYC).

For electrons, axes 1, 2 and 3 lie along (0.00, 0.00, 1.00), (−0.15, 0.99, 0.00) and (0.99, 0.15, 0.00).

| T (K) | Per cm³ | S₁ | S₂ | S₃ | A₂₃ | A₁₃ | A₁₂ | r₁ | r₂ | r₃ |
| --- | --- | --- | --- | --- | --- | --- | --- | --- | --- | --- |
| 300 | 10¹⁷ | 1.081 | 0.9367 | 0.9367 | 0.8808 | 1.016 | 1.016 | 1.00 | 1.00 | 1.00 |
| 300 | 10¹⁹ | 1.073 | 0.9304 | 0.9304 | 0.8691 | 1.003 | 1.003 | 1.00 | 1.00 | 1.00 |
| 300 | 10²⁰ | 1.011 | 0.8774 | 0.8774 | 0.7739 | 0.8917 | 0.8917 | 1.01 | 1.01 | 1.01 |
| 600 | 10¹⁷ | 0.9559 | 0.8341 | 0.8341 | 0.7120 | 0.8176 | 0.8176 | 1.02 | 1.03 | 1.03 |
| 600 | 10¹⁹ | 0.9505 | 0.8296 | 0.8297 | 0.7048 | 0.8090 | 0.8090 | 1.02 | 1.03 | 1.03 |
| 600 | 10²⁰ | 0.9038 | 0.7915 | 0.7915 | 0.6437 | 0.7369 | 0.7369 | 1.03 | 1.03 | 1.03 |
| 900 | 10¹⁷ | 0.8027 | 0.7132 | 0.7132 | 0.5508 | 0.6264 | 0.6264 | 1.08 | 1.09 | 1.09 |
| 900 | 10¹⁹ | 0.7984 | 0.7098 | 0.7098 | 0.5460 | 0.6207 | 0.6207 | 1.08 | 1.10 | 1.10 |
| 900 | 10²⁰ | 0.7609 | 0.6801 | 0.6801 | 0.5052 | 0.5722 | 0.5723 | 1.09 | 1.11 | 1.11 |

### Limits

A mass's error bar is its largest change when a tenth of the k-points is left out of the fit. That covers the sampling alone, and not the functional or the model. No Boltzmann mobility is given for holes. The holes' conductivity mass is over 3 electron masses, so they would go only about an atomic spacing between collisions, and band transport doesn't describe them. No Boltzmann mobility is given for electrons. It would need the static permittivity and the elastic constants of this cell from DFT. Whether the crystal can be doped is a question for its defects.
